# Simulated properties of K4TlSb6AuO18, polymorph F1-2

The nominal charges in K4TlSb6AuO18 are K +1, Tl +1, Sb +5, Au +1 and O -2. A structure search gave the polymorphs and their orderings their names. “The learned potential” is the interatomic potential of that search. Our DFT code, like VASP, is a plane-wave DFT code. These logs supplement a report on the compound, whose other calculations supply the inputs that aren't derived here.

F1-2, an ordered state, as relaxed in r²SCAN+rVV10 with no U, in fractional coordinates:
P1; a 9.283, b 9.316, c 12.787, α 95.8, β 98.2, γ 119.9
K 0.380 0.059 0.537
K 0.018 0.699 0.464
K 0.385 0.647 0.993
K 0.684 0.030 0.465
K 0.462 0.041 0.989
K 0.039 0.387 0.536
K 0.347 0.365 0.459
K 0.707 0.716 0.539
Tl 0.848 0.837 0.966
Tl 0.198 0.234 0.039
Sb 0.786 0.458 0.745
Sb 0.944 0.966 0.259
Sb 0.116 0.791 0.746
Sb 0.612 0.637 0.256
Sb 0.445 0.787 0.736
Sb 0.611 0.296 0.260
Sb 0.782 0.117 0.749
Sb 0.274 0.963 0.252
Sb 0.114 0.120 0.743
Sb 0.280 0.638 0.260
Sb 0.442 0.453 0.745
Sb 0.938 0.293 0.253
Au 0.963 0.419 0.002
Au 0.647 0.451 0.004
O 0.991 0.143 0.168
O 0.038 0.861 0.167
O 0.705 0.811 0.168
O 0.013 0.890 0.651
O 0.278 0.825 0.647
O 0.951 0.559 0.653
O 0.179 0.063 0.349
O 0.909 0.129 0.350
O 0.843 0.794 0.351
O 0.279 0.743 0.831
O 0.224 0.023 0.834
O 0.941 0.688 0.835
O 0.658 0.477 0.165
O 0.703 0.193 0.167
O 0.376 0.144 0.166
O 0.686 0.227 0.660
O 0.949 0.163 0.654
O 0.617 0.893 0.648
O 0.845 0.396 0.349
O 0.577 0.463 0.345
O 0.507 0.125 0.349
O 0.940 0.065 0.833
O 0.895 0.357 0.839
O 0.605 0.015 0.832
O 0.325 0.808 0.167
O 0.372 0.526 0.170
O 0.038 0.476 0.165
O 0.348 0.556 0.646
O 0.613 0.487 0.656
O 0.284 0.225 0.651
O 0.511 0.728 0.352
O 0.240 0.796 0.349
O 0.170 0.461 0.345
O 0.612 0.412 0.840
O 0.551 0.687 0.830
O 0.270 0.355 0.833
K has 5 or 6 O at 2.55–3.01 Å; Tl has 5 O at 2.57–3.05 Å; Sb has 6 O at 1.97–2.08 Å; Au has 2 O at 2.02–2.04 Å.
By those neighbours, the K polyhedra share corners and edges with one another and form isolated groups and sheets; the Tl polyhedra share corners with one another and form isolated groups; the Sb polyhedra share edges with one another and form sheets; no two Au share an anion. All the bonds between cations and anions together form a three-dimensional network.

A calculation below may use another cell or other axes, or relax the structure again.

## Charges and bonding of K4TlSb6AuO18 in polymorph F1-2

It is one ordered structure, in space group P1.

Bader's analysis divides space at the surfaces across which the electron density has no gradient, so that each nucleus has a basin. The basins were found in the density of all electrons, rebuilt from the projector-augmented waves, with the weights of Yu and Trinkle in critic2. The smooth valence density was then added up in them, since a grid can't resolve the cusps at the nuclei.

The cell has 60 atoms, and these vectors in Å, which fix the axes x, y and z and all fractional coordinates: a₁ = (9.2829, 0.0017, 0.0087); a₂ = (4.6403, 8.0783, -0.0020); a₃ = (1.8070, 2.5552, 12.3977). The density is that of r²SCAN+rVV10 in VASP at 600 eV, on a 2×2×2 mesh of k-points, and is tabulated on a grid of 144×144×192 points.

```
       N       E                     dE             d eps       ncg     rms          rms(c)
DAV:   1    -0.878738465327E+03   -0.87874E+03   -0.15578E+01 10024   0.424E+01    0.836E+00
DAV:   2    -0.878104518072E+03    0.63395E+00   -0.23234E+00  9856   0.278E+01    0.471E+00
DAV:   3    -0.878062229273E+03    0.42289E-01   -0.12691E+00 10368   0.109E+01    0.220E+00
DAV:   4    -0.878070314104E+03   -0.80848E-02   -0.25663E-01 10360   0.549E+00    0.198E+00
DAV:   5    -0.878076048176E+03   -0.57341E-02   -0.41404E-02 10368   0.151E+00    0.828E-01
DAV:   6    -0.878073949217E+03    0.20990E-02   -0.13294E-02 10312   0.127E+00    0.481E-01
DAV:   7    -0.878073577605E+03    0.37161E-03   -0.78561E-03 10368   0.591E-01    0.122E-01
DAV:   8    -0.878073734858E+03   -0.15725E-03   -0.15275E-03  9864   0.354E-01    0.638E-02
DAV:   9    -0.878073756310E+03   -0.21453E-04   -0.38427E-04  6608   0.219E-01    0.322E-02
DAV:  10    -0.878073770224E+03   -0.13914E-04   -0.20442E-04  6656   0.113E-01    0.191E-02
DAV:  11    -0.878073778240E+03   -0.80156E-05   -0.56817E-05  4928   0.104E-01
   1 F= -.87807378E+03 E0= -.87807378E+03  d E =-.108754E-30
```

This is critic2's table, with the atoms in order of atomic number. Volumes are in bohr³, each of 0.14818 Å³. The last column has the valence electrons in each basin, and the columns cp, ncp and mult, which label the sites, aren't used. Nor are Pop and Lap, the sums of the whole density and its Laplacian, which the cusps spoil.

```
* Integrated atomic properties
# Integrable properties 1 to 4
# Id   cp   ncp   Name  Z   mult     Volume            Pop             Lap          electrons
  1    1    1      O    8   --   1.02147808E+02  9.23651941E+00  4.55536457E-01  7.25124912E+00
  2    2    2      O    8   --   1.11660493E+02  9.23301840E+00 -5.12563164E-02  7.22952488E+00
  3    3    3      O    8   --   1.11685134E+02  9.22853909E+00 -2.16419516E+00  7.24298710E+00
  4    4    4      O    8   --   1.06541135E+02  9.32734039E+00 -1.29471167E-01  7.28080944E+00
  5    5    5      O    8   --   1.05937239E+02  9.29151304E+00  1.03810936E+00  7.28578141E+00
  6    6    6      O    8   --   1.07997675E+02  9.25544481E+00 -1.11415900E-03  7.28213743E+00
  7    7    7      O    8   --   1.05917416E+02  9.32922435E+00 -2.21211838E-01  7.28486145E+00
  8    8    8      O    8   --   1.06853433E+02  9.28994045E+00 -3.62823746E-01  7.28514378E+00
  9    9    9      O    8   --   1.07079840E+02  9.27444173E+00  3.89424701E-01  7.28004394E+00
  10   10   10     O    8   --   1.07519289E+02  9.27083514E+00 -4.34048400E-01  7.26981101E+00
  11   11   11     O    8   --   1.08879729E+02  9.30385220E+00  1.02992180E+00  7.25550193E+00
  12   12   12     O    8   --   1.07164396E+02  9.22871513E+00  3.22837650E-01  7.24056831E+00
  13   13   13     O    8   --   9.03399933E+01  9.19070852E+00  6.55588085E+00  7.17313159E+00
  14   14   14     O    8   --   1.10914352E+02  9.24212797E+00  1.14000555E+00  7.23989221E+00
  15   15   15     O    8   --   9.92246584E+01  9.29853358E+00  2.69858118E-01  7.26220741E+00
  16   16   16     O    8   --   1.06270016E+02  9.27725139E+00  2.42908684E-01  7.26296298E+00
  17   17   17     O    8   --   1.06508496E+02  9.25474971E+00  2.56830085E-01  7.27872095E+00
  18   18   18     O    8   --   1.05990114E+02  9.26597111E+00 -8.69468628E-01  7.28840225E+00
  19   19   19     O    8   --   1.06237598E+02  9.30007654E+00 -8.49506510E-01  7.27647516E+00
  20   20   20     O    8   --   1.05902042E+02  9.25805341E+00 -6.33059650E-01  7.27207843E+00
  21   21   21     O    8   --   1.07416961E+02  9.45603303E+00 -3.97431994E-01  7.28553784E+00
  22   22   22     O    8   --   9.80585671E+01  9.26166873E+00  3.53526977E-01  7.24702001E+00
  23   23   23     O    8   --   9.12151889E+01  9.15212781E+00  8.86947954E-01  7.16323798E+00
  24   24   24     O    8   --   1.14687914E+02  9.28274344E+00  1.11810560E-01  7.25361367E+00
  25   25   25     O    8   --   1.19440976E+02  9.25070437E+00 -1.83932184E-01  7.25104479E+00
  26   26   26     O    8   --   9.28968681E+01  9.25439875E+00 -2.08523650E-01  7.26256193E+00
  27   27   27     O    8   --   8.95956354E+01  9.13720089E+00 -5.61311767E-02  7.16423922E+00
  28   28   28     O    8   --   1.06401007E+02  9.40458930E+00  2.68883933E-01  7.28466525E+00
  29   29   29     O    8   --   1.06184643E+02  9.34919925E+00 -9.07004643E-01  7.27425614E+00
  30   30   30     O    8   --   1.08078877E+02  9.28337722E+00 -6.41291601E-01  7.27790433E+00
  31   31   31     O    8   --   1.05840243E+02  9.26738422E+00  7.62687848E-02  7.28481074E+00
  32   32   32     O    8   --   1.06411157E+02  9.29756246E+00  9.68301841E-02  7.27902357E+00
  33   33   33     O    8   --   1.04870881E+02  9.26507004E+00  1.67388165E-01  7.27267902E+00
  34   34   34     O    8   --   9.09888600E+01  9.15911585E+00  8.28278985E-01  7.17188104E+00
  35   35   35     O    8   --   9.57144229E+01  9.23292192E+00 -3.15036074E-01  7.26252104E+00
  36   36   36     O    8   --   1.04768954E+02  9.32342130E+00 -1.53938118E-01  7.24845816E+00
  37   37   37     K    19  --   1.24787034E+02  1.80476129E+01  1.30309295E-01  8.13661489E+00
  38   38   38     K    19  --   1.23742533E+02  1.80863203E+01 -4.02306005E-01  8.13864482E+00
  39   39   39     K    19  --   1.28546812E+02  1.77302927E+01  8.11270835E-02  8.14102159E+00
  40   40   40     K    19  --   1.24770625E+02  1.79165789E+01  1.67818856E+00  8.13822606E+00
  41   41   41     K    19  --   1.34254831E+02  1.81313643E+01 -7.05332874E-01  8.13194763E+00
  42   42   42     K    19  --   1.24308124E+02  1.83307956E+01 -5.18845589E-01  8.13846060E+00
  43   43   43     K    19  --   1.25322760E+02  1.78795422E+01  2.25060663E-01  8.13648248E+00
  44   44   44     K    19  --   1.24553324E+02  1.76998656E+01  3.46093310E-01  8.13781383E+00
  45   45   45     Sb   51  --   6.43840571E+01  5.29725696E+01  1.54652084E+00  1.20041643E+01
  46   46   46     Sb   51  --   6.40877981E+01  4.89688376E+01  6.78419702E-02  1.20165189E+01
  47   47   47     Sb   51  --   6.38733648E+01  4.84723436E+01  5.15456426E-04  1.20176059E+01
  48   48   48     Sb   51  --   6.34803524E+01  4.71111173E+01  1.02800974E-01  1.20171600E+01
  49   49   49     Sb   51  --   6.42088464E+01  4.67177968E+01  5.42562517E-01  1.20145711E+01
  50   50   50     Sb   51  --   6.41390153E+01  4.74077613E+01 -4.93857328E-01  1.20096657E+01
  51   51   51     Sb   51  --   6.36619959E+01  4.67736623E+01 -6.96285204E-02  1.20113615E+01
  52   52   52     Sb   51  --   6.44235439E+01  4.61568032E+01 -3.64501273E-02  1.20220742E+01
  53   53   53     Sb   51  --   6.38271602E+01  4.62001688E+01  8.18136567E-02  1.20108238E+01
  54   54   54     Sb   51  --   6.42827598E+01  4.72040612E+01 -2.88634618E-01  1.20112407E+01
  55   55   55     Sb   51  --   6.36458908E+01  4.65573092E+01 -3.81621551E-01  1.20202211E+01
  56   56   56     Sb   51  --   6.34713320E+01  4.64711162E+01  2.14156984E-01  1.20098033E+01
  57   57   57     Au   79  --   1.90897138E+02  7.26267108E+01  1.06135042E+01  1.85458017E+01
  58   58   58     Au   79  --   1.75507535E+02  8.25376981E+01 -9.20907122E+00  1.85690066E+01
  59   59   59     Tl   81  --   1.88902989E+02  7.52683942E+01 -1.04723889E+00  1.41851953E+01
  60   60   60     Tl   81  --   1.77024760E+02  7.47057039E+01 -8.38931255E+00  1.42098292E+01
------------------------------------------------------------------------------------------------
  Sum                            6.27344659E+03  1.35370880E+03 -4.35083081E-11  5.36000001E+02
```

critic2 took 19.2 s, reading the grids included, with 16 threads (AMD EPYC).

The basins hold 536.000 of the cell's 536 valence electrons, and fill 929.63 of its 929.63 Å³. An atom's charge is the valence count that the calculation gives it, less the electrons N in its basin. Its radius is that of a sphere of the basin's volume.

| Site | Atoms | Fractional position | Valence | N | Charge (e) | Volume (Å³) | Radius (Å) |
| --- | --- | --- | --- | --- | --- | --- | --- |
| K1 | 1 | 0.679 0.941 0.537 | 9 | 8.137 | +0.863 | 18.49 | 1.64 |
| K2 | 1 | 0.681 0.301 0.464 | 9 | 8.139 | +0.861 | 18.34 | 1.64 |
| K3 | 1 | 0.262 0.353 0.993 | 9 | 8.141 | +0.859 | 19.05 | 1.66 |
| K4 | 1 | 0.346 0.970 0.465 | 9 | 8.138 | +0.862 | 18.49 | 1.64 |
| K5 | 1 | 0.579 0.959 0.989 | 9 | 8.132 | +0.868 | 19.89 | 1.68 |
| K6 | 1 | 0.348 0.613 0.536 | 9 | 8.139 | +0.861 | 18.42 | 1.64 |
| K7 | 1 | 0.018 0.635 0.459 | 9 | 8.136 | +0.864 | 18.57 | 1.64 |
| K8 | 1 | 0.009 0.284 0.539 | 9 | 8.138 | +0.862 | 18.46 | 1.64 |
| Tl1 | 1 | 0.988 0.164 0.966 | 15 | 14.185 | +0.815 | 27.99 | 1.88 |
| Tl2 | 1 | 0.036 0.766 0.039 | 15 | 14.210 | +0.790 | 26.23 | 1.84 |
| Sb1 | 1 | 0.672 0.542 0.745 | 15 | 12.004 | +2.996 | 9.54 | 1.32 |
| Sb2 | 1 | 0.021 0.034 0.259 | 15 | 12.017 | +2.983 | 9.50 | 1.31 |
| Sb3 | 1 | 0.674 0.209 0.746 | 15 | 12.018 | +2.982 | 9.47 | 1.31 |
| Sb4 | 1 | 0.025 0.363 0.256 | 15 | 12.017 | +2.983 | 9.41 | 1.31 |
| Sb5 | 1 | 0.342 0.213 0.736 | 15 | 12.015 | +2.985 | 9.51 | 1.31 |
| Sb6 | 1 | 0.685 0.704 0.260 | 15 | 12.010 | +2.990 | 9.50 | 1.31 |
| Sb7 | 1 | 0.335 0.883 0.749 | 15 | 12.011 | +2.989 | 9.43 | 1.31 |
| Sb8 | 1 | 0.689 0.037 0.252 | 15 | 12.022 | +2.978 | 9.55 | 1.32 |
| Sb9 | 1 | 0.005 0.880 0.743 | 15 | 12.011 | +2.989 | 9.46 | 1.31 |
| Sb10 | 1 | 0.358 0.362 0.260 | 15 | 12.011 | +2.989 | 9.53 | 1.32 |
| Sb11 | 1 | 0.011 0.547 0.745 | 15 | 12.020 | +2.980 | 9.43 | 1.31 |
| Sb12 | 1 | 0.355 0.707 0.253 | 15 | 12.010 | +2.990 | 9.41 | 1.31 |
| Au1 | 1 | 0.455 0.581 0.002 | 19 | 18.546 | +0.454 | 28.29 | 1.89 |
| Au2 | 1 | 0.804 0.549 0.004 | 19 | 18.569 | +0.431 | 26.01 | 1.84 |
| O1 | 1 | 0.152 0.857 0.168 | 6 | 7.251 | -1.251 | 15.14 | 1.53 |
| O2 | 1 | 0.823 0.139 0.167 | 6 | 7.229 | -1.229 | 16.55 | 1.58 |
| O3 | 1 | 0.106 0.189 0.168 | 6 | 7.243 | -1.243 | 16.55 | 1.58 |
| O4 | 1 | 0.877 0.110 0.651 | 6 | 7.281 | -1.281 | 15.79 | 1.56 |
| O5 | 1 | 0.547 0.175 0.647 | 6 | 7.286 | -1.286 | 15.70 | 1.55 |
| O6 | 1 | 0.608 0.441 0.653 | 6 | 7.282 | -1.282 | 16.00 | 1.56 |
| O7 | 1 | 0.884 0.937 0.349 | 6 | 7.285 | -1.285 | 15.70 | 1.55 |
| O8 | 1 | 0.220 0.871 0.350 | 6 | 7.285 | -1.285 | 15.83 | 1.56 |
| O9 | 1 | 0.951 0.206 0.351 | 6 | 7.280 | -1.280 | 15.87 | 1.56 |
| O10 | 1 | 0.465 0.257 0.831 | 6 | 7.270 | -1.270 | 15.93 | 1.56 |
| O11 | 1 | 0.798 0.977 0.834 | 6 | 7.255 | -1.255 | 16.13 | 1.57 |
| O12 | 1 | 0.747 0.312 0.835 | 6 | 7.241 | -1.241 | 15.88 | 1.56 |
| O13 | 1 | 0.819 0.523 0.165 | 6 | 7.173 | -1.173 | 13.39 | 1.47 |
| O14 | 1 | 0.489 0.807 0.167 | 6 | 7.240 | -1.240 | 16.44 | 1.58 |
| O15 | 1 | 0.769 0.856 0.166 | 6 | 7.262 | -1.262 | 14.70 | 1.52 |
| O16 | 1 | 0.541 0.773 0.660 | 6 | 7.263 | -1.263 | 15.75 | 1.55 |
| O17 | 1 | 0.214 0.837 0.654 | 6 | 7.279 | -1.279 | 15.78 | 1.56 |
| O18 | 1 | 0.276 0.106 0.648 | 6 | 7.288 | -1.288 | 15.71 | 1.55 |
| O19 | 1 | 0.551 0.604 0.349 | 6 | 7.277 | -1.277 | 15.74 | 1.55 |
| O20 | 1 | 0.886 0.537 0.345 | 6 | 7.272 | -1.272 | 15.69 | 1.55 |
| O21 | 1 | 0.618 0.875 0.349 | 6 | 7.285 | -1.285 | 15.92 | 1.56 |
| O22 | 1 | 0.125 0.935 0.833 | 6 | 7.247 | -1.247 | 14.53 | 1.51 |
| O23 | 1 | 0.462 0.643 0.839 | 6 | 7.163 | -1.163 | 13.52 | 1.48 |
| O24 | 1 | 0.410 0.985 0.832 | 6 | 7.254 | -1.254 | 17.00 | 1.59 |
| O25 | 1 | 0.483 0.192 0.167 | 6 | 7.251 | -1.251 | 17.70 | 1.62 |
| O26 | 1 | 0.154 0.474 0.170 | 6 | 7.263 | -1.263 | 13.77 | 1.49 |
| O27 | 1 | 0.439 0.524 0.165 | 6 | 7.164 | -1.164 | 13.28 | 1.47 |
| O28 | 1 | 0.208 0.444 0.646 | 6 | 7.285 | -1.285 | 15.77 | 1.56 |
| O29 | 1 | 0.875 0.513 0.656 | 6 | 7.274 | -1.274 | 15.73 | 1.55 |
| O30 | 1 | 0.941 0.775 0.651 | 6 | 7.278 | -1.278 | 16.02 | 1.56 |
| O31 | 1 | 0.217 0.272 0.352 | 6 | 7.285 | -1.285 | 15.68 | 1.55 |
| O32 | 1 | 0.556 0.204 0.349 | 6 | 7.279 | -1.279 | 15.77 | 1.56 |
| O33 | 1 | 0.291 0.539 0.345 | 6 | 7.273 | -1.273 | 15.54 | 1.55 |
| O34 | 1 | 0.800 0.588 0.840 | 6 | 7.172 | -1.172 | 13.48 | 1.48 |
| O35 | 1 | 0.135 0.313 0.830 | 6 | 7.263 | -1.263 | 14.18 | 1.50 |
| O36 | 1 | 0.085 0.645 0.833 | 6 | 7.248 | -1.248 | 15.53 | 1.55 |

For an error bar the charges were found again in r²SCAN with lighter settings: 500 eV, a 2×2×1 mesh, a grid of 120×120×160 points and no rVV10.

```
* Integrated atomic properties
# Integrable properties 1 to 4
# Id   cp   ncp   Name  Z   mult     Volume            Pop             Lap          electrons
  1    1    1      O    8   --   1.02023695E+02  9.39317236E+00 -1.99181322E-01  7.25084417E+00
  2    2    2      O    8   --   1.11592679E+02  9.18446950E+00 -2.31560925E-01  7.22970816E+00
  3    3    3      O    8   --   1.11616824E+02  9.22642226E+00  3.19859879E-01  7.24266051E+00
  4    4    4      O    8   --   1.06399754E+02  9.25577754E+00 -6.14682097E-01  7.28071114E+00
  5    5    5      O    8   --   1.05776331E+02  9.23578225E+00  5.54896757E-01  7.28567872E+00
  6    6    6      O    8   --   1.07889422E+02  9.26284233E+00  8.15800637E-01  7.28223621E+00
  7    7    7      O    8   --   1.05721554E+02  9.28376294E+00 -2.23063739E-01  7.28450239E+00
  8    8    8      O    8   --   1.06780844E+02  9.28853022E+00  2.70679223E-01  7.28505636E+00
  9    9    9      O    8   --   1.06954013E+02  9.40262146E+00 -1.28770126E+00  7.27999745E+00
  10   10   10     O    8   --   1.07389935E+02  9.30023563E+00  2.54185822E-01  7.26936241E+00
  11   11   11     O    8   --   1.08762224E+02  9.22255715E+00  1.76174316E+00  7.25553200E+00
  12   12   12     O    8   --   1.07127621E+02  9.18069918E+00 -2.95011950E-01  7.24065414E+00
  13   13   13     O    8   --   9.03266210E+01  9.13485500E+00 -1.77426796E+00  7.17344531E+00
  14   14   14     O    8   --   1.10877895E+02  9.19618254E+00  3.11440484E-01  7.24041630E+00
  15   15   15     O    8   --   9.91179470E+01  9.21959408E+00 -1.07770184E-02  7.26207096E+00
  16   16   16     O    8   --   1.06139358E+02  9.21901417E+00 -1.02034198E-01  7.26281061E+00
  17   17   17     O    8   --   1.06326864E+02  9.25010100E+00 -1.90347548E+00  7.27889497E+00
  18   18   18     O    8   --   1.05857510E+02  9.28525971E+00 -6.29500005E-01  7.28775818E+00
  19   19   19     O    8   --   1.06039831E+02  9.25966600E+00 -3.85779109E-02  7.27653272E+00
  20   20   20     O    8   --   1.05713487E+02  9.24395961E+00 -7.20702033E-01  7.27174444E+00
  21   21   21     O    8   --   1.07305585E+02  9.41976080E+00 -6.89175989E-01  7.28542313E+00
  22   22   22     O    8   --   9.79788688E+01  9.24049956E+00 -1.78514138E-01  7.24718745E+00
  23   23   23     O    8   --   9.11040943E+01  9.11841260E+00 -1.03511052E+00  7.16270215E+00
  24   24   24     O    8   --   1.14602512E+02  9.26973520E+00  2.01258470E-01  7.25405383E+00
  25   25   25     O    8   --   1.19426304E+02  9.27052600E+00  2.14433777E-01  7.25167785E+00
  26   26   26     O    8   --   9.27957976E+01  9.23215194E+00  6.88124317E-01  7.26217726E+00
  27   27   27     O    8   --   8.96143107E+01  9.11929844E+00  7.57701919E-01  7.16476714E+00
  28   28   28     O    8   --   1.06297470E+02  9.24266541E+00 -2.53409805E-01  7.28452405E+00
  29   29   29     O    8   --   1.06084533E+02  9.27939477E+00  7.97892281E-01  7.27401068E+00
  30   30   30     O    8   --   1.07958315E+02  9.36909593E+00  6.39001501E-01  7.27788460E+00
  31   31   31     O    8   --   1.05713229E+02  9.26607374E+00  6.08979536E-02  7.28458406E+00
  32   32   32     O    8   --   1.06299036E+02  9.28730776E+00 -6.65704815E-02  7.27911460E+00
  33   33   33     O    8   --   1.04760530E+02  9.28763362E+00 -1.40388949E-01  7.27235554E+00
  34   34   34     O    8   --   9.10016326E+01  9.11809094E+00 -2.93556080E-01  7.17242170E+00
  35   35   35     O    8   --   9.56151498E+01  9.27002561E+00 -3.11692411E-01  7.26286283E+00
  36   36   36     O    8   --   1.04802477E+02  9.21388599E+00  2.02010722E-01  7.24879638E+00
  37   37   37     K    19  --   1.24987722E+02  1.78840630E+01  2.32855695E+00  8.13637935E+00
  38   38   38     K    19  --   1.23939481E+02  1.87629316E+01 -1.28009803E+00  8.13846858E+00
  39   39   39     K    19  --   1.28632251E+02  1.78240578E+01  8.93300609E-02  8.14017556E+00
  40   40   40     K    19  --   1.24946285E+02  1.74458212E+01  1.72019492E+00  8.13799461E+00
  41   41   41     K    19  --   1.34410180E+02  1.75124251E+01 -7.83176635E-01  8.13137717E+00
  42   42   42     K    19  --   1.24534198E+02  1.77795849E+01  2.71273334E-02  8.13832939E+00
  43   43   43     K    19  --   1.25474083E+02  1.74638764E+01  1.56470581E+00  8.13592982E+00
  44   44   44     K    19  --   1.24733825E+02  1.88794743E+01 -5.43413530E-01  8.13737383E+00
  45   45   45     Sb   51  --   6.45794124E+01  4.64024176E+01 -1.92392477E-01  1.20047731E+01
  46   46   46     Sb   51  --   6.42942031E+01  4.55482489E+01 -3.53621514E-01  1.20177002E+01
  47   47   47     Sb   51  --   6.40810930E+01  4.69672361E+01  4.53973983E-01  1.20184746E+01
  48   48   48     Sb   51  --   6.36836835E+01  4.68686427E+01  1.14941906E-01  1.20188509E+01
  49   49   49     Sb   51  --   6.44233214E+01  4.63773490E+01  5.39953470E-01  1.20157867E+01
  50   50   50     Sb   51  --   6.43543865E+01  4.54714284E+01 -2.28614158E-01  1.20110777E+01
  51   51   51     Sb   51  --   6.38613359E+01  5.01610334E+01 -1.33733378E+00  1.20117637E+01
  52   52   52     Sb   51  --   6.46168850E+01  4.56704208E+01  4.61062002E-02  1.20222898E+01
  53   53   53     Sb   51  --   6.40334480E+01  4.63740701E+01 -1.37427922E+00  1.20111726E+01
  54   54   54     Sb   51  --   6.44836625E+01  4.57894538E+01 -1.93899591E-01  1.20117213E+01
  55   55   55     Sb   51  --   6.38343704E+01  4.67511837E+01 -1.77942941E-01  1.20214277E+01
  56   56   56     Sb   51  --   6.36643859E+01  4.54374642E+01  2.61909115E-01  1.20104369E+01
  57   57   57     Au   79  --   1.90746631E+02  7.20622955E+01  9.07126234E-01  1.85448873E+01
  58   58   58     Au   79  --   1.75360344E+02  7.32006272E+01 -1.12357876E+01  1.85672451E+01
  59   59   59     Tl   81  --   1.88957523E+02  7.29096717E+01 -3.87496469E+00  1.41833581E+01
  60   60   60     Tl   81  --   1.77019630E+02  8.03848783E+01  1.66706255E+01  1.42078493E+01
------------------------------------------------------------------------------------------------
  Sum                            6.27344659E+03  1.33297872E+03 -1.66267000E-12  5.36000004E+02
```

critic2 took 15.8 s, reading the grids included, with 16 threads (AMD EPYC).

Then they were found with those settings in the hybrid HSE06.

```
       N       E                     dE             d eps       ncg     rms          rms(c)
DAV:   1    -0.435508134734E+03   -0.43551E+03   -0.81635E+00  4232   0.184E+01    0.709E+00
DAV:   2    -0.435637914304E+03   -0.12978E+00   -0.10232E+00  4600   0.711E+00    0.533E+00
DAV:   3    -0.435650192862E+03   -0.12279E-01   -0.17584E-01  4168   0.270E+00    0.429E+00
DAV:   4    -0.435653292493E+03   -0.30996E-02   -0.67187E-02  3168   0.174E+00    0.321E+00
DAV:   5    -0.435655463123E+03   -0.21706E-02   -0.28884E-02  2856   0.117E+00    0.255E+00
DAV:   6    -0.435655913215E+03   -0.45009E-03   -0.98231E-03  2352   0.920E-01    0.194E+00
DAV:   7    -0.435655655355E+03    0.25786E-03   -0.20378E-03  1496   0.719E-01    0.153E+00
DAV:   8    -0.435655490302E+03    0.16505E-03   -0.14187E-03  1440   0.592E-01    0.119E+00
DAV:   9    -0.435655430801E+03    0.59501E-04   -0.12296E-03  1440   0.586E-01    0.913E-01
DAV:  10    -0.435655439166E+03   -0.83647E-05   -0.11457E-03  1440   0.539E-01    0.696E-01
DAV:  11    -0.435655487372E+03   -0.48207E-04   -0.10706E-03  1440   0.536E-01    0.524E-01
DAV:  12    -0.435655554228E+03   -0.66855E-04   -0.98299E-04  1392   0.517E-01    0.399E-01
DAV:  13    -0.435655630574E+03   -0.76346E-04   -0.92205E-04  1392   0.488E-01    0.301E-01
DAV:  14    -0.435655707012E+03   -0.76438E-04   -0.83330E-04  1368   0.497E-01
   1 F= -.43565571E+03 E0= -.43565571E+03  d E =-.134705E-32
```

```
* Integrated atomic properties
# Integrable properties 1 to 4
# Id   cp   ncp   Name  Z   mult     Volume            Pop             Lap          electrons
  1    1    1      O    8   --   1.02324461E+02  9.40460966E+00 -2.29276112E-01  7.26212250E+00
  2    2    2      O    8   --   1.12011849E+02  9.19515162E+00 -2.42178407E-01  7.24016070E+00
  3    3    3      O    8   --   1.11892140E+02  9.23646673E+00  4.02435680E-01  7.25244147E+00
  4    4    4      O    8   --   1.06465676E+02  9.26224573E+00 -6.02565065E-01  7.28678696E+00
  5    5    5      O    8   --   1.05832950E+02  9.24202203E+00  5.50499333E-01  7.29149579E+00
  6    6    6      O    8   --   1.07945334E+02  9.26934232E+00  7.58931620E-01  7.28832399E+00
  7    7    7      O    8   --   1.05787789E+02  9.29050047E+00 -2.22361035E-01  7.29079157E+00
  8    8    8      O    8   --   1.06835645E+02  9.29482560E+00  2.48863531E-01  7.29095798E+00
  9    9    9      O    8   --   1.07009184E+02  9.40898553E+00 -1.28516677E+00  7.28597132E+00
  10   10   10     O    8   --   1.07516653E+02  9.30737861E+00  2.17798648E-01  7.27627202E+00
  11   11   11     O    8   --   1.08969674E+02  9.23187879E+00  1.76813717E+00  7.26461902E+00
  12   12   12     O    8   --   1.07524773E+02  9.19113539E+00 -3.04466371E-01  7.25092181E+00
  13   13   13     O    8   --   9.07173823E+01  9.14943771E+00 -1.72190178E+00  7.18765553E+00
  14   14   14     O    8   --   1.11155894E+02  9.20462093E+00  3.75241942E-01  7.24857482E+00
  15   15   15     O    8   --   9.93352101E+01  9.23000828E+00  1.59217495E-01  7.27218247E+00
  16   16   16     O    8   --   1.06211922E+02  9.22612914E+00 -4.58747936E-03  7.26946461E+00
  17   17   17     O    8   --   1.06381555E+02  9.25684157E+00 -1.74072557E+00  7.28522339E+00
  18   18   18     O    8   --   1.05915892E+02  9.29142401E+00 -6.75695150E-01  7.29356126E+00
  19   19   19     O    8   --   1.06101036E+02  9.26641269E+00 -4.85107043E-02  7.28278031E+00
  20   20   20     O    8   --   1.05796270E+02  9.25091615E+00 -6.46016902E-01  7.27823643E+00
  21   21   21     O    8   --   1.07351309E+02  9.42590924E+00 -6.48207215E-01  7.29120759E+00
  22   22   22     O    8   --   9.83220868E+01  9.25281900E+00 -1.03602083E-01  7.25925561E+00
  23   23   23     O    8   --   9.15081181E+01  9.13278276E+00 -1.00318183E+00  7.17671085E+00
  24   24   24     O    8   --   1.14843779E+02  9.27734715E+00  1.04231514E-01  7.26157084E+00
  25   25   25     O    8   --   1.19629184E+02  9.27818225E+00  2.22005359E-01  7.25914612E+00
  26   26   26     O    8   --   9.30347094E+01  9.24256128E+00  4.57318097E-01  7.27223525E+00
  27   27   27     O    8   --   9.00101730E+01  9.13388413E+00  7.74491057E-01  7.17894079E+00
  28   28   28     O    8   --   1.06368874E+02  9.24893390E+00 -2.09809726E-01  7.29043670E+00
  29   29   29     O    8   --   1.06172225E+02  9.28609240E+00  8.35034826E-01  7.28031096E+00
  30   30   30     O    8   --   1.08019499E+02  9.37549593E+00  6.56579557E-01  7.28395645E+00
  31   31   31     O    8   --   1.05780645E+02  9.27219320E+00  2.22947890E-02  7.29029140E+00
  32   32   32     O    8   --   1.06352159E+02  9.29367112E+00 -6.14040084E-02  7.28500236E+00
  33   33   33     O    8   --   1.04831379E+02  9.29462893E+00 -1.34479889E-01  7.27889116E+00
  34   34   34     O    8   --   9.14197255E+01  9.13287144E+00 -3.07887601E-01  7.18687212E+00
  35   35   35     O    8   --   9.58320801E+01  9.28022466E+00 -3.13462333E-01  7.27280295E+00
  36   36   36     O    8   --   1.05105703E+02  9.22443802E+00 -3.02742310E-01  7.25908266E+00
  37   37   37     K    19  --   1.25065960E+02  1.78797004E+01  2.33981164E+00  8.13229591E+00
  38   38   38     K    19  --   1.24006658E+02  1.87585026E+01 -1.30496620E+00  8.13421039E+00
  39   39   39     K    19  --   1.28886302E+02  1.78206566E+01 -1.51094452E-01  8.13757624E+00
  40   40   40     K    19  --   1.25024834E+02  1.74412677E+01  1.68895348E+00  8.13377063E+00
  41   41   41     K    19  --   1.34798960E+02  1.75091613E+01 -5.60883040E-01  8.12899810E+00
  42   42   42     K    19  --   1.24605166E+02  1.77750880E+01  2.33930831E-02  8.13412052E+00
  43   43   43     K    19  --   1.25559619E+02  1.74594955E+01  1.55101258E+00  8.13187263E+00
  44   44   44     K    19  --   1.24813631E+02  1.88751143E+01 -5.53900019E-01  8.13325729E+00
  45   45   45     Sb   51  --   6.41935251E+01  4.63853131E+01 -1.79389786E-01  1.19880290E+01
  46   46   46     Sb   51  --   6.39552656E+01  4.55330034E+01 -3.53266104E-01  1.20026408E+01
  47   47   47     Sb   51  --   6.37387611E+01  4.69521828E+01  4.13408241E-01  1.20037043E+01
  48   48   48     Sb   51  --   6.33460307E+01  4.68531631E+01  1.15047377E-01  1.20037476E+01
  49   49   49     Sb   51  --   6.40807609E+01  4.63619804E+01  5.54234834E-01  1.20008247E+01
  50   50   50     Sb   51  --   6.40028404E+01  4.54555937E+01 -2.39352262E-01  1.19955969E+01
  51   51   51     Sb   51  --   6.35136979E+01  5.01456137E+01 -1.23176228E+00  1.19964055E+01
  52   52   52     Sb   51  --   6.42616819E+01  4.56550807E+01  4.68031418E-03  1.20072833E+01
  53   53   53     Sb   51  --   6.37014358E+01  4.63589040E+01 -1.37064897E+00  1.19963439E+01
  54   54   54     Sb   51  --   6.41292779E+01  4.57734617E+01 -1.76362158E-01  1.19960688E+01
  55   55   55     Sb   51  --   6.34825314E+01  4.67352112E+01 -2.18066268E-01  1.20057535E+01
  56   56   56     Sb   51  --   6.33219198E+01  4.54219659E+01  2.46905186E-01  1.19952213E+01
  57   57   57     Au   79  --   1.89496167E+02  7.20410699E+01  5.95923438E-01  1.85248776E+01
  58   58   58     Au   79  --   1.74288068E+02  7.31790152E+01 -1.08264823E+01  1.85466869E+01
  59   59   59     Tl   81  --   1.88374568E+02  7.28858232E+01 -3.78611117E+00  1.41609679E+01
  60   60   60     Tl   81  --   1.76485993E+02  8.03602336E+01  1.66740626E+01  1.41844923E+01
------------------------------------------------------------------------------------------------
  Sum                            6.27344659E+03  1.33297897E+03 -1.90922833E-11  5.36000004E+02
```

The error bar is the root of the sum of the squares of the two changes in each element's mean. It covers the settings and the choice between these two functionals, and not the choice of how to divide space.

| Element | First run (e) | Lighter settings (e) | HSE06 (e) | ± |
| --- | --- | --- | --- | --- |
| K | +0.863 | +0.863 | +0.867 | 0.004 |
| Tl | +0.803 | +0.804 | +0.827 | 0.023 |
| Sb | +2.986 | +2.985 | +3.001 | 0.015 |
| Au | +0.443 | +0.444 | +0.464 | 0.020 |
| O | -1.256 | -1.256 | -1.265 | 0.008 |

Hirshfeld's rule divides space otherwise. It shares the density at each point among the atoms in proportion to their free, neutral densities, and usually gives smaller charges. Here it was applied to the smooth valence density of the first run.

```
* Integrated atomic properties
# Integrable properties 1 to 4
# Id   cp   ncp   Name  Z   mult     Volume            Pop             Lap          electrons
  1    1    1      O    8   --   6.12765733E+01  8.30739530E+00 -2.41473103E+00  6.31423915E+00
  2    2    2      O    8   --   6.79881472E+01  8.33085158E+00 -2.31247286E+00  6.31972762E+00
  3    3    3      O    8   --   6.69941148E+01  8.31276749E+00 -2.34302621E+00  6.32015444E+00
  4    4    4      O    8   --   6.26372536E+01  8.38886495E+00 -2.43963616E+00  6.33570950E+00
  5    5    5      O    8   --   6.20785456E+01  8.34556613E+00 -2.44592927E+00  6.33318872E+00
  6    6    6      O    8   --   6.26843870E+01  8.31232457E+00 -2.42808001E+00  6.33232158E+00
  7    7    7      O    8   --   6.24530942E+01  8.39183957E+00 -2.43312552E+00  6.34094999E+00
  8    8    8      O    8   --   6.24582012E+01  8.34587883E+00 -2.44200418E+00  6.33440811E+00
  9    9    9      O    8   --   6.26322461E+01  8.33259966E+00 -2.43210006E+00  6.33140650E+00
  10   10   10     O    8   --   6.46509258E+01  8.34689821E+00 -2.36864304E+00  6.33904950E+00
  11   11   11     O    8   --   6.55207562E+01  8.38686040E+00 -2.35795243E+00  6.33148557E+00
  12   12   12     O    8   --   6.31325178E+01  8.30681165E+00 -2.38579985E+00  6.31062704E+00
  13   13   13     O    8   --   5.69574695E+01  8.29272820E+00 -2.35378387E+00  6.26837304E+00
  14   14   14     O    8   --   6.71152746E+01  8.33815231E+00 -2.30495238E+00  6.32858708E+00
  15   15   15     O    8   --   6.02881696E+01  8.36636780E+00 -2.43458664E+00  6.32268376E+00
  16   16   16     O    8   --   6.24773479E+01  8.34145434E+00 -2.43089478E+00  6.32011263E+00
  17   17   17     O    8   --   6.25792778E+01  8.31725394E+00 -2.42664411E+00  6.33453579E+00
  18   18   18     O    8   --   6.21650753E+01  8.31992318E+00 -2.44221823E+00  6.33570492E+00
  19   19   19     O    8   --   6.25477389E+01  8.36272045E+00 -2.43038372E+00  6.33236267E+00
  20   20   20     O    8   --   6.20225748E+01  8.31547799E+00 -2.44491453E+00  6.32251835E+00
  21   21   21     O    8   --   6.24225466E+01  8.51167030E+00 -2.45502193E+00  6.33456521E+00
  22   22   22     O    8   --   6.04036633E+01  8.33549878E+00 -2.41413418E+00  6.31303627E+00
  23   23   23     O    8   --   5.75915285E+01  8.26036099E+00 -2.33749776E+00  6.26439287E+00
  24   24   24     O    8   --   6.73238472E+01  8.36856305E+00 -2.32919730E+00  6.33224062E+00
  25   25   25     O    8   --   6.91287967E+01  8.33183157E+00 -2.34956629E+00  6.32538544E+00
  26   26   26     O    8   --   5.82095663E+01  8.32577983E+00 -2.43707027E+00  6.32646156E+00
  27   27   27     O    8   --   5.73329985E+01  8.24677835E+00 -2.33177139E+00  6.26679143E+00
  28   28   28     O    8   --   6.23774685E+01  8.45949348E+00 -2.46112566E+00  6.33299049E+00
  29   29   29     O    8   --   6.21027248E+01  8.40476595E+00 -2.44937565E+00  6.32277439E+00
  30   30   30     O    8   --   6.28747273E+01  8.34133908E+00 -2.43535732E+00  6.32907644E+00
  31   31   31     O    8   --   6.22481418E+01  8.32102125E+00 -2.45199082E+00  6.33173103E+00
  32   32   32     O    8   --   6.23900683E+01  8.35482229E+00 -2.43825529E+00  6.32939259E+00
  33   33   33     O    8   --   6.18580557E+01  8.32545177E+00 -2.44126325E+00  6.32614344E+00
  34   34   34     O    8   --   5.70616102E+01  8.26401641E+00 -2.34665524E+00  6.27013226E+00
  35   35   35     O    8   --   5.91030528E+01  8.29993943E+00 -2.44202040E+00  6.32205142E+00
  36   36   36     O    8   --   6.46344837E+01  8.40638304E+00 -2.35866651E+00  6.32429585E+00
  37   37   37     K    19  --   1.79079714E+02  1.86312358E+01  2.00245938E+00  8.71335961E+00
  38   38   38     K    19  --   1.78240120E+02  1.86734882E+01  2.01721640E+00  8.71888202E+00
  39   39   39     K    19  --   1.89544948E+02  1.83695762E+01  2.12785527E+00  8.76900173E+00
  40   40   40     K    19  --   1.78454761E+02  1.84988836E+01  1.99512745E+00  8.71360189E+00
  41   41   41     K    19  --   2.03329775E+02  1.87672502E+01  2.13014027E+00  8.75834203E+00
  42   42   42     K    19  --   1.78312986E+02  1.89142988E+01  1.99952611E+00  8.71507346E+00
  43   43   43     K    19  --   1.78144397E+02  1.84607598E+01  1.99418680E+00  8.71063085E+00
  44   44   44     K    19  --   1.77571339E+02  1.82825844E+01  1.99869625E+00  8.71343493E+00
  45   45   45     Sb   51  --   1.49398432E+02  5.52472650E+01  5.55296879E+00  1.43025161E+01
  46   46   46     Sb   51  --   1.48486632E+02  5.12454163E+01  5.48980555E+00  1.43162288E+01
  47   47   47     Sb   51  --   1.47819876E+02  5.07533687E+01  5.49548879E+00  1.43239229E+01
  48   48   48     Sb   51  --   1.43811206E+02  4.93984196E+01  5.53990947E+00  1.43297030E+01
  49   49   49     Sb   51  --   1.47975047E+02  4.89846245E+01  5.44206620E+00  1.43069073E+01
  50   50   50     Sb   51  --   1.47972469E+02  4.96834335E+01  5.52567370E+00  1.43100060E+01
  51   51   51     Sb   51  --   1.47272250E+02  4.90614344E+01  5.57147402E+00  1.43236809E+01
  52   52   52     Sb   51  --   1.50014170E+02  4.84336988E+01  5.51352416E+00  1.43235619E+01
  53   53   53     Sb   51  --   1.47710434E+02  4.84795039E+01  5.51124468E+00  1.43136739E+01
  54   54   54     Sb   51  --   1.48641272E+02  4.94731381E+01  5.51720183E+00  1.43048877E+01
  55   55   55     Sb   51  --   1.43584631E+02  4.88419393E+01  5.53826087E+00  1.43299861E+01
  56   56   56     Sb   51  --   1.46511991E+02  4.87635219E+01  5.58630444E+00  1.43267823E+01
  57   57   57     Au   79  --   1.84474892E+02  7.28183065E+01  4.10900371E-01  1.87415766E+01
  58   58   58     Au   79  --   1.72429585E+02  8.27058739E+01  3.43032849E-01  1.87413785E+01
  59   59   59     Tl   81  --   2.25670658E+02  7.57348845E+01  1.64205570E+00  1.46568041E+01
  60   60   60     Tl   81  --   2.11272036E+02  7.51654435E+01  1.60572878E+00  1.46764510E+01
------------------------------------------------------------------------------------------------
  Sum                            6.27344659E+03  1.35370880E+03 -7.60749241E-10  5.36000001E+02
```

critic2 took 45.2 s, reading the grids included, with 16 threads (AMD EPYC).

| Element | Valence | Mean N | Hirshfeld charge (e) | Bader charge (e) |
| --- | --- | --- | --- | --- |
| K | 9 | 8.727 | +0.273 | +0.863 |
| Tl | 15 | 14.667 | +0.333 | +0.803 |
| Sb | 15 | 14.318 | +0.682 | +2.986 |
| Au | 19 | 18.741 | +0.259 | +0.443 |
| O | 6 | 6.321 | -0.321 | -1.256 |

The nominal charges are oxidation states that were assumed with the composition, and not calculated, so they need not be this structure's. Against them the mean Bader charges are K +0.86 for +1 (86%), Tl +0.80 for +1 (80%), Sb +2.99 for +5 (60%), Au +0.44 for +1 (44%) and O -1.26 for -2 (63%).

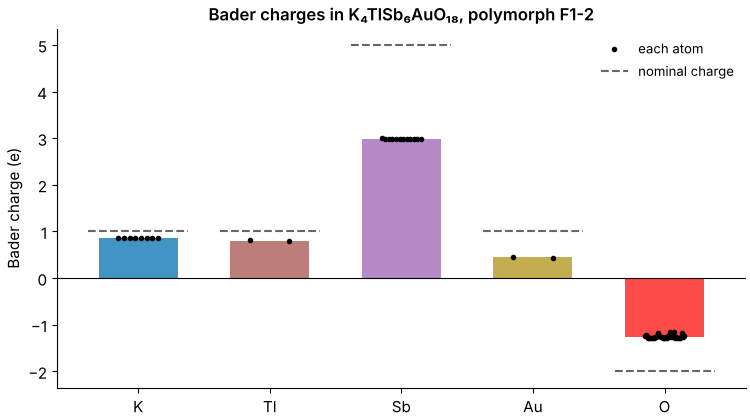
The Bader charge of each atom (dots) and each element's mean (bars), with the assumed nominal charges (dashed).

Neighbours are pairs with no third atom in the sphere that they span, and within 1.2 times either atom's nearest distance, with each distance scaled by the two covalent radii. A contact with under a fifth of the density of the densest one between the same elements is left out, as is one whose line dips twice. Along each pair's straight line the density of all electrons was interpolated, and its least value found. That lies close to the bond critical point of an unbent bond. It is low where closed shells touch, and higher where electrons are shared. Its place divides the distance into two radii.

| Pair | Distance (Å) | In the cell | Least density (e/Å³) | First radius (Å) | Second radius (Å) |
| --- | --- | --- | --- | --- | --- |
| Sb7–O24 | 1.969 | 1 | 0.882 | 1.00 | 0.96 |
| Sb4–O3 | 1.975 | 1 | 0.878 | 1.01 | 0.97 |
| Sb11–O36 | 1.977 | 1 | 0.875 | 1.01 | 0.97 |
| Sb7–O22 | 1.978 | 1 | 0.865 | 1.01 | 0.97 |
| Sb10–O32 | 1.978 | 1 | 0.868 | 1.01 | 0.97 |
| Sb8–O2 | 1.979 | 1 | 0.869 | 1.01 | 0.97 |
| Sb12–O14 | 1.979 | 1 | 0.867 | 1.01 | 0.97 |
| Sb1–O16 | 1.980 | 1 | 0.860 | 1.01 | 0.97 |
| Sb1–O12 | 1.983 | 1 | 0.862 | 1.01 | 0.97 |
| Sb12–O1 | 1.983 | 1 | 0.851 | 1.01 | 0.97 |
| Sb1–O29 | 1.984 | 1 | 0.847 | 1.01 | 0.97 |
| Sb6–O21 | 1.985 | 1 | 0.847 | 1.01 | 0.97 |
| Sb1–O6 | 1.986 | 1 | 0.850 | 1.01 | 0.97 |
| Sb6–O20 | 1.986 | 1 | 0.849 | 1.01 | 0.97 |
| Sb10–O33 | 1.987 | 1 | 0.844 | 1.01 | 0.97 |
| Sb3–O10 | 1.988 | 1 | 0.849 | 1.01 | 0.97 |
| Sb11–O35 | 1.988 | 1 | 0.847 | 1.01 | 0.97 |
| Sb6–O19 | 1.989 | 1 | 0.848 | 1.01 | 0.97 |
| Sb5–O5 | 1.990 | 1 | 0.843 | 1.01 | 0.98 |
| Sb3–O11 | 1.992 | 1 | 0.843 | 1.02 | 0.98 |
| Sb4–O9 | 1.992 | 1 | 0.843 | 1.02 | 0.98 |
| Sb6–O14 | 1.992 | 1 | 0.845 | 1.02 | 0.98 |
| Sb5–O18 | 1.994 | 1 | 0.836 | 1.02 | 0.98 |
| Sb11–O30 | 1.994 | 1 | 0.833 | 1.02 | 0.98 |
| Sb10–O31 | 1.996 | 1 | 0.830 | 1.02 | 0.98 |
| Sb11–O29 | 1.996 | 1 | 0.831 | 1.02 | 0.98 |
| Sb4–O20 | 1.998 | 1 | 0.829 | 1.02 | 0.98 |
| Sb12–O8 | 1.998 | 1 | 0.831 | 1.02 | 0.98 |
| Sb10–O25 | 1.999 | 1 | 0.828 | 1.02 | 0.98 |
| Sb2–O2 | 2.000 | 1 | 0.830 | 1.02 | 0.98 |
| Sb2–O7 | 2.001 | 1 | 0.825 | 1.02 | 0.98 |
| Sb7–O16 | 2.002 | 1 | 0.820 | 1.02 | 0.98 |
| Sb9–O11 | 2.002 | 1 | 0.825 | 1.02 | 0.98 |
| Sb4–O31 | 2.003 | 1 | 0.818 | 1.02 | 0.98 |
| Sb7–O17 | 2.003 | 1 | 0.822 | 1.02 | 0.98 |
| Sb9–O17 | 2.003 | 1 | 0.822 | 1.02 | 0.98 |
| Sb12–O33 | 2.003 | 1 | 0.816 | 1.02 | 0.98 |
| Sb4–O26 | 2.004 | 1 | 0.814 | 1.02 | 0.98 |
| Sb9–O30 | 2.004 | 1 | 0.817 | 1.02 | 0.98 |
| Sb9–O4 | 2.004 | 1 | 0.813 | 1.02 | 0.98 |
| Sb3–O4 | 2.005 | 1 | 0.820 | 1.02 | 0.98 |
| Sb5–O28 | 2.005 | 1 | 0.816 | 1.02 | 0.98 |
| Sb8–O25 | 2.005 | 1 | 0.815 | 1.02 | 0.98 |
| Sb11–O28 | 2.005 | 1 | 0.810 | 1.02 | 0.98 |
| Sb2–O8 | 2.006 | 1 | 0.811 | 1.02 | 0.98 |
| Sb2–O9 | 2.006 | 1 | 0.812 | 1.02 | 0.98 |
| Sb6–O15 | 2.007 | 1 | 0.812 | 1.02 | 0.98 |
| Sb12–O19 | 2.010 | 1 | 0.805 | 1.03 | 0.98 |
| Sb3–O12 | 2.011 | 1 | 0.797 | 1.03 | 0.99 |
| Sb5–O10 | 2.011 | 1 | 0.800 | 1.03 | 0.99 |
| Sb7–O18 | 2.011 | 1 | 0.800 | 1.03 | 0.99 |
| Sb5–O24 | 2.012 | 1 | 0.799 | 1.03 | 0.99 |
| Sb8–O32 | 2.012 | 1 | 0.799 | 1.03 | 0.99 |
| Sb8–O15 | 2.013 | 1 | 0.803 | 1.03 | 0.99 |
| Sb9–O22 | 2.014 | 1 | 0.796 | 1.03 | 0.99 |
| Sb8–O7 | 2.015 | 1 | 0.798 | 1.03 | 0.99 |
| Sb10–O26 | 2.015 | 1 | 0.797 | 1.03 | 0.99 |
| Sb3–O5 | 2.016 | 1 | 0.797 | 1.03 | 0.99 |
| Sb3–O6 | 2.018 | 1 | 0.793 | 1.03 | 0.99 |
| Sb9–O36 | 2.019 | 1 | 0.791 | 1.03 | 0.99 |
| Sb2–O1 | 2.021 | 1 | 0.789 | 1.03 | 0.99 |
| Sb8–O21 | 2.023 | 1 | 0.783 | 1.03 | 0.99 |
| Sb2–O3 | 2.024 | 1 | 0.784 | 1.03 | 0.99 |
| Sb5–O35 | 2.025 | 1 | 0.776 | 1.03 | 0.99 |
| Sb12–O27 | 2.042 | 1 | 0.742 | 1.04 | 1.00 |
| Sb1–O23 | 2.044 | 1 | 0.737 | 1.04 | 1.00 |
| Sb4–O13 | 2.046 | 1 | 0.727 | 1.04 | 1.00 |
| Sb7–O23 | 2.060 | 1 | 0.709 | 1.05 | 1.01 |
| Sb1–O34 | 2.061 | 1 | 0.710 | 1.05 | 1.01 |
| Sb10–O27 | 2.069 | 1 | 0.697 | 1.06 | 1.01 |
| Sb11–O34 | 2.069 | 1 | 0.698 | 1.06 | 1.01 |
| Sb6–O13 | 2.076 | 1 | 0.682 | 1.04 | 1.04 |
| Au1–O27 | 2.018 | 1 | 0.810 | 1.07 | 0.95 |
| Au1–O23 | 2.021 | 1 | 0.800 | 1.07 | 0.95 |
| Au2–O13 | 2.030 | 1 | 0.788 | 1.08 | 0.95 |
| Au2–O34 | 2.041 | 1 | 0.767 | 1.08 | 0.96 |
| Tl1–O12 | 2.568 | 1 | 0.241 | 1.36 | 1.21 |
| Tl1–O35 | 2.620 | 1 | 0.219 | 1.39 | 1.23 |
| Tl1–O22 | 2.732 | 1 | 0.174 | 1.48 | 1.26 |
| Tl1–O2 | 2.823 | 1 | 0.147 | 1.52 | 1.30 |
| Au1–Au2 | 3.100 | 1 | 0.180 | 1.55 | 1.55 |
| Tl1–Au2 | 3.252 | 1 | 0.134 | 1.59 | 1.66 |
| K2–O32 | 2.554 | 1 | 0.168 | 1.30 | 1.25 |
| K7–O7 | 2.554 | 1 | 0.170 | 1.30 | 1.25 |
| K2–O9 | 2.557 | 1 | 0.168 | 1.30 | 1.25 |
| K8–O4 | 2.558 | 1 | 0.168 | 1.30 | 1.25 |
| K4–O8 | 2.565 | 1 | 0.165 | 1.31 | 1.26 |
| K6–O28 | 2.567 | 1 | 0.165 | 1.31 | 1.26 |
| K1–O30 | 2.568 | 1 | 0.163 | 1.31 | 1.26 |
| K4–O31 | 2.569 | 1 | 0.164 | 1.31 | 1.26 |
| K6–O17 | 2.569 | 1 | 0.163 | 1.31 | 1.26 |
| K1–O5 | 2.570 | 1 | 0.164 | 1.31 | 1.26 |
| K8–O18 | 2.571 | 1 | 0.163 | 1.31 | 1.26 |
| K6–O6 | 2.572 | 1 | 0.162 | 1.31 | 1.26 |
| K2–O19 | 2.582 | 1 | 0.158 | 1.32 | 1.27 |
| K7–O33 | 2.582 | 1 | 0.158 | 1.32 | 1.27 |
| K4–O21 | 2.586 | 1 | 0.158 | 1.32 | 1.27 |
| K8–O29 | 2.592 | 1 | 0.154 | 1.32 | 1.27 |
| K3–O10 | 2.596 | 1 | 0.150 | 1.32 | 1.27 |
| K7–O20 | 2.599 | 1 | 0.152 | 1.33 | 1.27 |
| K1–O16 | 2.607 | 1 | 0.148 | 1.33 | 1.28 |
| K5–O24 | 2.614 | 1 | 0.142 | 1.33 | 1.28 |
| K3–O26 | 2.620 | 1 | 0.151 | 1.34 | 1.28 |
| K5–O14 | 2.629 | 1 | 0.137 | 1.34 | 1.29 |
| K5–O11 | 2.677 | 1 | 0.123 | 1.37 | 1.31 |
| K3–O35 | 2.715 | 1 | 0.122 | 1.38 | 1.33 |
| K5–O15 | 2.744 | 1 | 0.114 | 1.40 | 1.34 |
| K2–O5 | 2.777 | 1 | 0.104 | 1.42 | 1.36 |
| K4–O18 | 2.783 | 1 | 0.103 | 1.42 | 1.36 |
| K5–O10 | 2.799 | 1 | 0.104 | 1.40 | 1.40 |
| K1–O21 | 2.812 | 1 | 0.097 | 1.43 | 1.38 |
| K6–O19 | 2.822 | 1 | 0.095 | 1.44 | 1.38 |
| K3–O25 | 2.826 | 1 | 0.088 | 1.44 | 1.38 |
| K7–O28 | 2.828 | 1 | 0.094 | 1.44 | 1.39 |
| K8–O31 | 2.833 | 1 | 0.092 | 1.44 | 1.39 |
| K1–O7 | 2.838 | 1 | 0.092 | 1.45 | 1.39 |
| K6–O8 | 2.840 | 1 | 0.091 | 1.45 | 1.39 |
| K3–O36 | 2.846 | 1 | 0.084 | 1.45 | 1.39 |
| K4–O17 | 2.849 | 1 | 0.090 | 1.45 | 1.40 |
| K2–O4 | 2.857 | 1 | 0.088 | 1.46 | 1.40 |
| K2–O6 | 2.860 | 1 | 0.087 | 1.46 | 1.40 |
| K1–O32 | 2.865 | 1 | 0.086 | 1.46 | 1.40 |
| K8–O9 | 2.865 | 1 | 0.087 | 1.46 | 1.40 |
| K8–O20 | 2.873 | 1 | 0.085 | 1.47 | 1.41 |
| K6–O33 | 2.881 | 1 | 0.083 | 1.47 | 1.41 |
| K7–O30 | 2.894 | 1 | 0.081 | 1.48 | 1.42 |
| K7–O29 | 2.928 | 1 | 0.075 | 1.49 | 1.43 |
| K4–O16 | 2.938 | 1 | 0.074 | 1.50 | 1.44 |
| K3–O3 | 3.007 | 1 | 0.059 | 1.53 | 1.47 |
| Tl1–Tl2 | 3.401 | 1 | 0.098 | 1.70 | 1.70 |
| K5–Au2 | 3.287 | 1 | 0.072 | 1.51 | 1.77 |
| K3–Au1 | 3.428 | 1 | 0.056 | 1.54 | 1.89 |
| K3–Au2 | 3.695 | 1 | 0.034 | 1.66 | 2.03 |
| K3–Tl2 | 3.504 | 1 | 0.045 | 1.61 | 1.89 |
| K5–Tl2 | 3.772 | 1 | 0.030 | 1.70 | 2.07 |
| K4–K6 | 3.216 | 1 | 0.039 | 1.61 | 1.61 |
| K7–K8 | 3.216 | 1 | 0.039 | 1.61 | 1.61 |
| K1–K4 | 3.219 | 1 | 0.039 | 1.61 | 1.61 |
| K2–K6 | 3.224 | 1 | 0.038 | 1.61 | 1.61 |
| K2–K8 | 3.239 | 1 | 0.037 | 1.62 | 1.62 |
| K6–K7 | 3.246 | 1 | 0.036 | 1.62 | 1.62 |
| K1–K7 | 3.248 | 1 | 0.036 | 1.62 | 1.62 |
| K4–K8 | 3.263 | 1 | 0.035 | 1.63 | 1.63 |
| K1–K2 | 3.267 | 1 | 0.035 | 1.63 | 1.63 |
| K3–K5 | 3.376 | 1 | 0.027 | 1.69 | 1.69 |

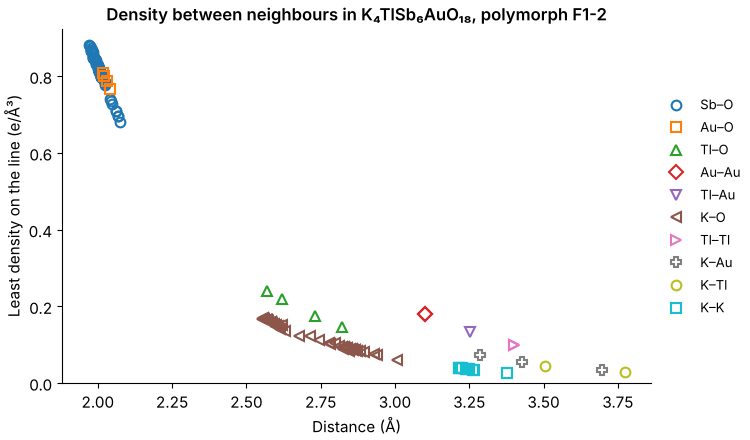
The least electron density on the straight line between each pair of neighbours, against their distance.

This is the density in e/Å³ along the densest contact of each pair of elements, against the share of the way from the first atom to the second.

| Share | Sb–O, 1.97 Å | Au–O, 2.02 Å | Tl–O, 2.57 Å | Au–Au, 3.10 Å | Tl–Au, 3.25 Å | K–O, 2.55 Å | Tl–Tl, 3.40 Å | K–Au, 3.29 Å | K–Tl, 3.50 Å | K–K, 3.22 Å |
| --- | --- | --- | --- | --- | --- | --- | --- | --- | --- | --- |
| 0.15 | 37.5 | 78.7 | 28.5 | 15.2 | 14.6 | 5.32 | 12.8 | 3.89 | 3.57 | 4.01 |
| 0.20 | 24.7 | 23.9 | 12.6 | 6.23 | 5.41 | 3.7 | 4.48 | 2.28 | 1.88 | 2.43 |
| 0.25 | 13.4 | 11.9 | 5.73 | 2.59 | 2.02 | 2.42 | 1.64 | 1.07 | 0.81 | 1.19 |
| 0.30 | 6.26 | 6.33 | 2.58 | 1.15 | 0.852 | 1.38 | 0.689 | 0.465 | 0.325 | 0.526 |
| 0.35 | 2.93 | 3.31 | 1.23 | 0.564 | 0.412 | 0.729 | 0.333 | 0.202 | 0.133 | 0.227 |
| 0.40 | 1.55 | 1.8 | 0.636 | 0.314 | 0.228 | 0.386 | 0.182 | 0.101 | 0.0642 | 0.101 |
| 0.45 | 1.03 | 1.11 | 0.37 | 0.21 | 0.152 | 0.224 | 0.117 | 0.0727 | 0.0456 | 0.052 |
| 0.50 | 0.887 | 0.846 | 0.26 | 0.18 | 0.134 | 0.171 | 0.0983 | 0.0839 | 0.0517 | 0.0392 |
| 0.55 | 0.94 | 0.824 | 0.245 | 0.209 | 0.162 | 0.193 | 0.116 | 0.131 | 0.0795 | 0.052 |
| 0.60 | 1.16 | 0.986 | 0.313 | 0.314 | 0.25 | 0.286 | 0.18 | 0.229 | 0.141 | 0.101 |
| 0.65 | 1.56 | 1.35 | 0.487 | 0.565 | 0.454 | 0.483 | 0.331 | 0.433 | 0.275 | 0.227 |
| 0.70 | 2.19 | 1.97 | 0.853 | 1.16 | 0.934 | 0.873 | 0.69 | 0.897 | 0.586 | 0.526 |
| 0.75 | 3.16 | 2.95 | 1.57 | 2.61 | 2.13 | 1.62 | 1.64 | 2.04 | 1.41 | 1.19 |
| 0.80 | 4.51 | 4.36 | 2.88 | 6.27 | 5.3 | 2.95 | 4.49 | 5.04 | 3.94 | 2.43 |
| 0.85 | 6.21 | 6.16 | 5 | 15.3 | 13.4 | 5.11 | 12.7 | 12.8 | 11.6 | 4.01 |

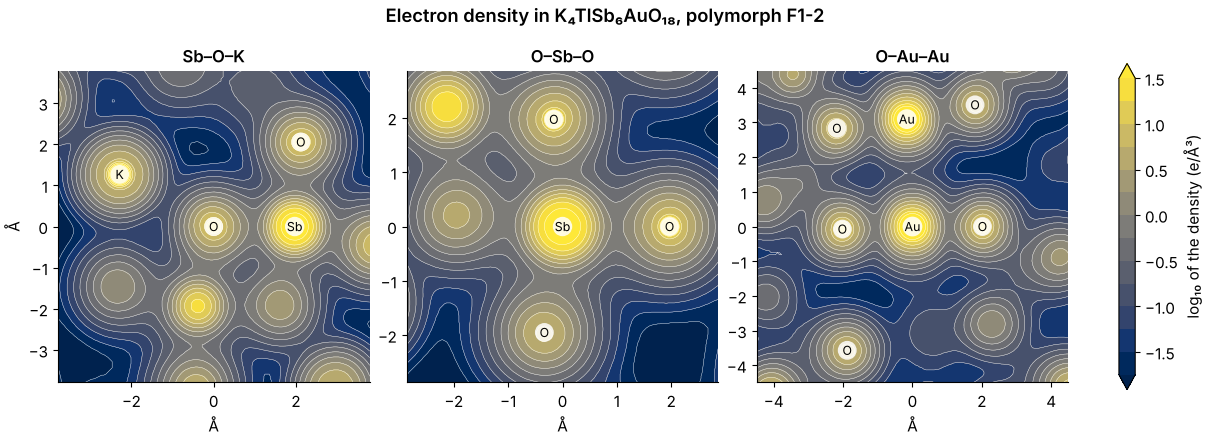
The density of all electrons in planes through Sb–O–K, O–Sb–O and O–Au–Au, with contours a quarter of a decade apart. Atoms within 0.35 Å of a plane are labelled.

The electron localisation function, ELF, is near 1 where electrons pair, 0.5 in a uniform gas, and near 0 between closed shells. It was found from the smooth valence orbitals on a grid of 56×56×80 points, so it is only qualitative near a nucleus, and means nothing inside the cores. These are its values along the same lines.

| Share | Sb–O | Au–O | Tl–O | Au–Au | Tl–Au | K–O | Tl–Tl | K–Au | K–Tl | K–K |
| --- | --- | --- | --- | --- | --- | --- | --- | --- | --- | --- |
| 0.25 | 0.05 | 0.59 | 0.15 | 0.51 | 0.29 | 0.87 | 0.33 | 0.85 | 0.82 | 0.86 |
| 0.30 | 0.13 | 0.52 | 0.23 | 0.43 | 0.41 | 0.85 | 0.42 | 0.73 | 0.64 | 0.79 |
| 0.35 | 0.22 | 0.40 | 0.33 | 0.35 | 0.38 | 0.74 | 0.38 | 0.37 | 0.23 | 0.57 |
| 0.40 | 0.29 | 0.28 | 0.33 | 0.27 | 0.27 | 0.43 | 0.29 | 0.07 | 0.04 | 0.20 |
| 0.45 | 0.34 | 0.18 | 0.21 | 0.17 | 0.16 | 0.11 | 0.15 | 0.03 | 0.02 | 0.02 |
| 0.50 | 0.40 | 0.16 | 0.11 | 0.12 | 0.11 | 0.05 | 0.09 | 0.07 | 0.04 | 0.01 |
| 0.55 | 0.53 | 0.31 | 0.12 | 0.17 | 0.17 | 0.10 | 0.14 | 0.24 | 0.15 | 0.02 |
| 0.60 | 0.69 | 0.56 | 0.28 | 0.27 | 0.28 | 0.40 | 0.27 | 0.36 | 0.29 | 0.20 |
| 0.65 | 0.79 | 0.76 | 0.60 | 0.35 | 0.36 | 0.72 | 0.38 | 0.41 | 0.37 | 0.57 |
| 0.70 | 0.81 | 0.84 | 0.81 | 0.44 | 0.43 | 0.84 | 0.42 | 0.44 | 0.41 | 0.79 |
| 0.75 | 0.79 | 0.82 | 0.87 | 0.52 | 0.51 | 0.88 | 0.33 | 0.50 | 0.34 | 0.86 |

| Pair | Mean ELF where the density is least |
| --- | --- |
| Sb–O | 0.40 |
| Au–O | 0.22 |
| Tl–O | 0.09 |
| Au–Au | 0.12 |
| Tl–Au | 0.11 |
| K–O | 0.04 |
| Tl–Tl | 0.09 |
| K–Au | 0.02 |
| K–Tl | 0.01 |
| K–K | 0.01 |

Its maxima above 0.6 that lie over 0.45 Å from every nucleus mark bonding pairs, lone pairs, or the closed outer shell of an anion or a cation. One this close to a heavy atom can lie inside its core. In a void with almost no density the function is unreliable. Those over 0.5 Å beyond the nearest atom's covalent radius aren't listed. This is the highest beside each site.

| Nearest site | ELF | Fractional position | Distance (Å) | Next nearest | Its distance (Å) |
| --- | --- | --- | --- | --- | --- |
| O23 | 0.89 | 0.429 0.607 0.825 | 0.63 | Sb1 | 2.19 |
| O34 | 0.89 | 0.768 0.661 0.838 | 0.58 | Au2 | 2.13 |
| O13 | 0.89 | 0.786 0.482 0.175 | 0.58 | Au2 | 2.12 |
| O27 | 0.89 | 0.518 0.482 0.175 | 0.65 | Au1 | 2.21 |
| O2 | 0.89 | 0.786 0.214 0.150 | 0.60 | Sb8 | 2.31 |
| O24 | 0.89 | 0.482 0.946 0.850 | 0.63 | K5 | 2.16 |
| O10 | 0.88 | 0.429 0.321 0.850 | 0.62 | K3 | 2.20 |
| O3 | 0.88 | 0.179 0.161 0.150 | 0.62 | Sb4 | 2.33 |
| O14 | 0.88 | 0.464 0.875 0.138 | 0.60 | K5 | 2.21 |
| O6 | 0.88 | 0.536 0.482 0.638 | 0.62 | K6 | 1.98 |
| O11 | 0.88 | 0.768 0.929 0.850 | 0.63 | K5 | 2.28 |
| O31 | 0.88 | 0.250 0.196 0.362 | 0.60 | K4 | 2.02 |
| O25 | 0.88 | 0.446 0.161 0.150 | 0.63 | Sb10 | 2.37 |
| O17 | 0.88 | 0.250 0.768 0.650 | 0.57 | K6 | 2.09 |
| O36 | 0.88 | 0.161 0.607 0.838 | 0.62 | Sb11 | 2.28 |
| O33 | 0.88 | 0.214 0.571 0.350 | 0.62 | K7 | 2.06 |
| O8 | 0.88 | 0.250 0.911 0.362 | 0.62 | K4 | 1.99 |
| O32 | 0.88 | 0.589 0.232 0.362 | 0.56 | K2 | 2.02 |
| O1 | 0.88 | 0.161 0.893 0.125 | 0.59 | Sb2 | 2.26 |
| O18 | 0.88 | 0.214 0.143 0.625 | 0.58 | K8 | 1.99 |
| O7 | 0.88 | 0.929 0.857 0.362 | 0.63 | K7 | 1.96 |
| K4 | 0.88 | 0.357 0.982 0.412 | 0.65 | O21 | 2.22 |
| O5 | 0.88 | 0.589 0.107 0.638 | 0.59 | K1 | 2.03 |
| O28 | 0.88 | 0.250 0.482 0.638 | 0.63 | K6 | 2.00 |
| O30 | 0.88 | 0.875 0.804 0.638 | 0.57 | K1 | 2.03 |
| O29 | 0.88 | 0.911 0.446 0.638 | 0.63 | K8 | 1.98 |
| O16 | 0.88 | 0.589 0.804 0.650 | 0.63 | K1 | 2.06 |
| O21 | 0.88 | 0.554 0.893 0.375 | 0.61 | K4 | 1.98 |
| K6 | 0.88 | 0.339 0.589 0.588 | 0.64 | O28 | 2.18 |
| O9 | 0.88 | 0.875 0.232 0.362 | 0.63 | K2 | 1.98 |
| O12 | 0.88 | 0.696 0.321 0.875 | 0.64 | Sb1 | 2.24 |
| O19 | 0.88 | 0.571 0.536 0.375 | 0.59 | K2 | 2.00 |
| O15 | 0.88 | 0.732 0.893 0.125 | 0.60 | K5 | 2.17 |
| K2 | 0.88 | 0.696 0.321 0.412 | 0.65 | O9 | 2.17 |
| O26 | 0.88 | 0.161 0.464 0.125 | 0.60 | K3 | 2.06 |
| O20 | 0.88 | 0.929 0.571 0.350 | 0.64 | K7 | 2.06 |
| K1 | 0.88 | 0.679 0.946 0.588 | 0.66 | O5 | 2.13 |
| O35 | 0.88 | 0.161 0.304 0.875 | 0.62 | K3 | 2.13 |
| K7 | 0.88 | 0.071 0.661 0.475 | 0.71 | O33 | 2.42 |
| K8 | 0.88 | 0.929 0.321 0.525 | 0.68 | O4 | 2.42 |
| O22 | 0.88 | 0.143 0.893 0.875 | 0.57 | Sb7 | 2.21 |
| O4 | 0.88 | 0.911 0.143 0.625 | 0.56 | K8 | 2.00 |
| K5 | 0.88 | 0.589 0.964 0.938 | 0.65 | O24 | 2.19 |
| K3 | 0.88 | 0.179 0.393 0.000 | 0.68 | O26 | 2.42 |
| Au1 | 0.65 | 0.429 0.571 0.975 | 0.51 | O23 | 1.74 |
| Au2 | 0.65 | 0.839 0.518 0.975 | 0.51 | O34 | 1.71 |

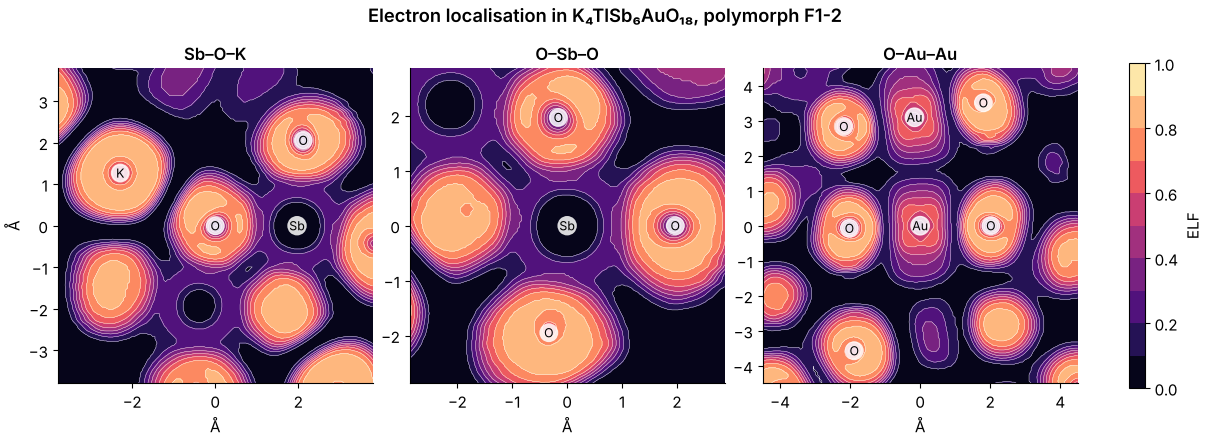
The electron localisation function of the valence electrons in planes through Sb–O–K, O–Sb–O and O–Au–Au. Atoms within 0.35 Å of a plane are labelled, and values inside their cores mean nothing. Any specks or ragged edges where the density is low are numerical noise.

VASP averages an electron's electrostatic energy in the smooth density over a small sphere round each nucleus. Between atoms of one element, a lower energy tends to bind the core electrons more tightly. It isn't a core level, which also feels exchange and correlation, and the true shape of the atom's own shells inside its sphere. So calculated core levels can split by more or less. These are VASP's values in eV, with the atoms in order of atomic number.

```
 average (electrostatic) potential at core
       1-119.9874       2-119.7330       3-119.8374       4-119.8287       5-119.8703
       6-119.9633       7-119.7405       8-119.8738       9-119.9170      10-119.8558
      11-119.8086      12-120.0885      13-120.8129      14-119.9027      15-120.0638
      16-120.1414      17-119.8658      18-119.9169      19-119.9534      20-120.1525
      21-119.8841      22-119.9765      23-120.8896      24-119.8357      25-119.8409
      26-120.1708      27-120.8060      28-119.9444      29-120.1741      30-119.9560
      31-119.9575      32-119.9249      33-120.0462      34-120.8700      35-120.0684
      36-119.8911      37 -81.3897      38 -81.3158      39 -81.3041      40 -81.4101
      41 -81.1503      42 -81.4061      43 -81.5173      44 -81.4679      45 -89.3627
      46 -89.0128      47 -89.0421      48 -89.1936      49 -89.0824      50 -89.1999
      51 -89.1505      52 -89.0071      53 -89.0401      54 -89.2156      55 -89.2003
      56 -89.1413      57 -94.8330      58 -95.0258      59 -53.7015      60 -53.8298
```

| Site | Energy at the core (eV) | Below the element's mean (eV) | Madelung potential of the Bader charges (V) | Of the nominal charges (V) |
| --- | --- | --- | --- | --- |
| K1 | -81.390 | +0.02 | -9.69 | -14.05 |
| K2 | -81.316 | -0.05 | -9.83 | -14.26 |
| K3 | -81.304 | -0.07 | -8.88 | -11.84 |
| K4 | -81.410 | +0.04 | -9.56 | -13.83 |
| K5 | -81.150 | -0.22 | -9.37 | -12.46 |
| K6 | -81.406 | +0.04 | -9.63 | -13.99 |
| K7 | -81.517 | +0.15 | -9.51 | -13.79 |
| K8 | -81.468 | +0.10 | -9.52 | -13.79 |
| Tl1 | -53.702 | -0.06 | -9.12 | -12.49 |
| Tl2 | -53.830 | +0.06 | -8.55 | -11.93 |
| Sb1 | -89.363 | +0.23 | -29.75 | -48.54 |
| Sb2 | -89.013 | -0.12 | -29.54 | -47.95 |
| Sb3 | -89.042 | -0.10 | -29.48 | -47.89 |
| Sb4 | -89.194 | +0.06 | -29.42 | -48.01 |
| Sb5 | -89.082 | -0.05 | -29.52 | -47.86 |
| Sb6 | -89.200 | +0.06 | -29.65 | -48.24 |
| Sb7 | -89.150 | +0.01 | -29.54 | -48.13 |
| Sb8 | -89.007 | -0.13 | -29.50 | -47.97 |
| Sb9 | -89.040 | -0.10 | -29.47 | -47.78 |
| Sb10 | -89.216 | +0.08 | -29.66 | -48.25 |
| Sb11 | -89.200 | +0.06 | -29.30 | -47.83 |
| Sb12 | -89.141 | 0.00 | -29.66 | -48.27 |
| Au1 | -94.833 | -0.10 | -7.67 | -13.64 |
| Au2 | -95.026 | +0.10 | -7.11 | -13.12 |
| O1 | -119.987 | -0.06 | +15.96 | +26.56 |
| O2 | -119.733 | -0.31 | +15.48 | +26.39 |
| O3 | -119.837 | -0.21 | +15.89 | +26.60 |
| O4 | -119.829 | -0.21 | +16.23 | +25.85 |
| O5 | -119.870 | -0.17 | +16.31 | +25.94 |
| O6 | -119.963 | -0.08 | +16.23 | +25.72 |
| O7 | -119.740 | -0.30 | +16.09 | +25.60 |
| O8 | -119.874 | -0.17 | +16.29 | +25.87 |
| O9 | -119.917 | -0.13 | +16.21 | +25.84 |
| O10 | -119.856 | -0.19 | +16.38 | +26.78 |
| O11 | -119.809 | -0.23 | +16.17 | +26.76 |
| O12 | -120.088 | +0.05 | +15.74 | +26.46 |
| O13 | -120.813 | +0.77 | +14.52 | +26.07 |
| O14 | -119.903 | -0.14 | +15.95 | +26.80 |
| O15 | -120.064 | +0.02 | +16.22 | +26.62 |
| O16 | -120.141 | +0.10 | +16.15 | +25.77 |
| O17 | -119.866 | -0.18 | +16.21 | +25.79 |
| O18 | -119.917 | -0.13 | +16.39 | +25.95 |
| O19 | -119.953 | -0.09 | +16.15 | +25.64 |
| O20 | -120.153 | +0.11 | +16.26 | +25.88 |
| O21 | -119.884 | -0.16 | +16.29 | +25.86 |
| O22 | -119.977 | -0.07 | +16.15 | +26.88 |
| O23 | -120.890 | +0.85 | +14.50 | +26.11 |
| O24 | -119.836 | -0.21 | +16.04 | +26.64 |
| O25 | -119.841 | -0.20 | +15.81 | +26.32 |
| O26 | -120.171 | +0.13 | +16.53 | +27.06 |
| O27 | -120.806 | +0.76 | +14.35 | +25.94 |
| O28 | -119.944 | -0.10 | +16.35 | +25.97 |
| O29 | -120.174 | +0.13 | +16.36 | +25.98 |
| O30 | -119.956 | -0.09 | +16.29 | +25.96 |
| O31 | -119.957 | -0.09 | +16.34 | +25.91 |
| O32 | -119.925 | -0.12 | +16.15 | +25.79 |
| O33 | -120.046 | 0.00 | +16.11 | +25.63 |
| O34 | -120.870 | +0.83 | +14.58 | +26.11 |
| O35 | -120.068 | +0.03 | +16.41 | +26.93 |
| O36 | -119.891 | -0.15 | +16.25 | +27.12 |

The Madelung potentials are Ewald sums over point charges at the other nuclei. A higher one binds electrons more tightly, but it leaves out the atom's own charge and the shapes of its neighbours, so it need not follow small shifts. Their energy, E = ½ Σ qV, is -15.57 eV per atom with the Bader charges and -41.08 with the nominal ones.

## Thermal expansion and heat capacity of polymorph F1-2

The phonons here are calculated in the learned interatomic potential that was used for the structure search.

A harmonic crystal doesn't expand. A real one does because its frequencies change with strain, so that straining it can lower the phonons' free energy at the cost of some elastic energy. Two routes are taken. The first expands to first order about the static structure, which gives every direction. The second finds the least of the free energy over several volumes, which also gives the bulk modulus against temperature, but it keeps the static shape of the cell at each volume. Neither includes the change of frequency that the phonons' own amplitudes bring.

### Polymorph F1-2

The structure (P1, 60 atoms) was taken from DFT and relaxed again in the learned potential, since phonons need a structure at rest in the forces that are used. Its volume went from 15.494 to 15.292 Å³ per atom, a change of −1.3%, and the furthest that an atom moved within the cell was 0.028 Å. The conventional cell is then a = 9.232, b = 9.265 and c = 12.759 Å, with α = 95.9°, β = 98.1° and γ = 119.9°.

The force constants come from moving each of the 60 atoms of the primitive cell by ±0.02 Å along three axes, in a supercell of 2760 atoms whose shortest repeat is 36.7 Å. On a mesh of 8×8×4 wave vectors, which avoids Γ, the frequencies reach 22.55 THz and average 10.74 THz. As interpolated, the lowest is imaginary, at 0.32i THz, and the 0.01% of the modes that are imaginary or under 0.1 THz are left out of every sum.

The softest interpolated modes were calculated again in supercells that hold their wave vectors, which are given in the conventional cell's reciprocal axes.

| q | Atoms in the supercell | Lowest mode as interpolated (THz) | Calculated directly (THz) |
| --- | --- | --- | --- |
| (3/17, −2/17, −2/17) | 1020 | 0.33i | 0.48 |
| (−1/8, 1/8, 1/8) | 480 | 0.35i | 0.46 |

The mesh's modes are spread as follows, per atom of the crystal. Each mode is divided among the elements by their shares of its kinetic energy.

| Frequency (THz) | All | O | K | Sb | Au | Tl |
| --- | --- | --- | --- | --- | --- | --- |
| 0.00 to 0.75 | 0.0044 | 0.0008 | 0.0004 | 0.0020 | 0.0005 | 0.0007 |
| 0.75 to 1.50 | 0.0767 | 0.0065 | 0.0059 | 0.0160 | 0.0082 | 0.0401 |
| 1.50 to 2.26 | 0.1560 | 0.0169 | 0.0153 | 0.0409 | 0.0410 | 0.0419 |
| 2.26 to 3.01 | 0.1542 | 0.0216 | 0.0390 | 0.0564 | 0.0232 | 0.0140 |
| 3.01 to 3.76 | 0.1462 | 0.0195 | 0.0650 | 0.0540 | 0.0060 | 0.0017 |
| 3.76 to 4.51 | 0.1523 | 0.0177 | 0.0799 | 0.0494 | 0.0046 | 0.0007 |
| 4.51 to 5.26 | 0.1870 | 0.0253 | 0.1032 | 0.0507 | 0.0076 | 0.0002 |
| 5.26 to 6.01 | 0.1049 | 0.0228 | 0.0461 | 0.0322 | 0.0036 | 0.0002 |
| 6.01 to 6.77 | 0.1435 | 0.0994 | 0.0186 | 0.0249 | 0.0004 | 0.0001 |
| 6.77 to 7.52 | 0.1243 | 0.0877 | 0.0088 | 0.0274 | 0.0004 | 0.0001 |
| 7.52 to 8.27 | 0.1526 | 0.1106 | 0.0088 | 0.0318 | 0.0013 | 0.0001 |
| 8.27 to 9.02 | 0.1357 | 0.0802 | 0.0057 | 0.0490 | 0.0008 | 0.0001 |
| 9.02 to 9.77 | 0.0672 | 0.0289 | 0.0010 | 0.0371 | 0.0001 | 0.0000 |
| 9.77 to 10.52 | 0.0896 | 0.0559 | 0.0006 | 0.0328 | 0.0003 | 0.0000 |
| 10.52 to 11.28 | 0.0447 | 0.0346 | 0.0003 | 0.0096 | 0.0001 | 0.0000 |
| 11.28 to 12.03 | 0.0603 | 0.0484 | 0.0003 | 0.0111 | 0.0004 | 0.0000 |
| 14.28 to 15.03 | 0.0872 | 0.0852 | 0.0000 | 0.0019 | 0.0001 | 0.0000 |
| 15.03 to 15.79 | 0.0842 | 0.0792 | 0.0001 | 0.0049 | 0.0001 | 0.0000 |
| 15.79 to 16.54 | 0.1764 | 0.1607 | 0.0002 | 0.0153 | 0.0002 | 0.0000 |
| 16.54 to 17.29 | 0.1500 | 0.1350 | 0.0001 | 0.0148 | 0.0001 | 0.0000 |
| 17.29 to 18.04 | 0.0846 | 0.0775 | 0.0000 | 0.0071 | 0.0001 | 0.0000 |
| 18.04 to 18.79 | 0.1008 | 0.0945 | 0.0000 | 0.0063 | 0.0000 | 0.0000 |
| 18.79 to 19.54 | 0.0417 | 0.0381 | 0.0000 | 0.0035 | 0.0000 | 0.0000 |
| 19.54 to 20.30 | 0.2034 | 0.1944 | 0.0003 | 0.0087 | 0.0000 | 0.0000 |
| 20.30 to 21.05 | 0.2034 | 0.1922 | 0.0003 | 0.0109 | 0.0000 | 0.0000 |
| 21.05 to 21.80 | 0.0182 | 0.0177 | 0.0000 | 0.0004 | 0.0001 | 0.0000 |
| 21.80 to 22.55 | 0.0500 | 0.0487 | 0.0000 | 0.0007 | 0.0006 | 0.0000 |

#### Heat capacity and entropy

With x = hν/kT, a mode adds k·x²eˣ/(eˣ − 1)² to the heat capacity, k[x/(eˣ − 1) − ln(1 − e⁻ˣ)] to the entropy, and hν/2 + kT ln(1 − e⁻ˣ) to the free energy. These are averaged over the mesh, and given per atom. The mean square frequency is 159.62 THz², which corresponds to a Debye temperature of (h/k)·√(5⟨ν²⟩/3) = 783 K.

| T (K) | Free energy (meV) | Energy (meV) | Entropy (k) | Cv (k) | Cv (J/(g K)) |
| --- | --- | --- | --- | --- | --- |
| 0 | 66.62 | 66.62 | 0.0000 | 0.0000 | 0.0000 |
| 30 | 66.55 | 66.80 | 0.0937 | 0.2148 | 0.0340 |
| 40 | 66.44 | 67.04 | 0.1733 | 0.3450 | 0.0546 |
| 50 | 66.25 | 67.39 | 0.2643 | 0.4758 | 0.0753 |
| 75 | 65.41 | 68.75 | 0.5164 | 0.7813 | 0.1236 |
| 100 | 64.02 | 70.72 | 0.7780 | 1.0425 | 0.1650 |
| 125 | 62.07 | 73.22 | 1.0354 | 1.2681 | 0.2007 |
| 150 | 59.57 | 76.17 | 1.2847 | 1.4692 | 0.2325 |
| 200 | 53.00 | 83.27 | 1.7560 | 1.8110 | 0.2866 |
| 250 | 44.49 | 91.67 | 2.1900 | 2.0760 | 0.3285 |
| 300 | 34.18 | 101.06 | 2.5869 | 2.2745 | 0.3599 |
| 350 | 22.24 | 111.19 | 2.9492 | 2.4218 | 0.3832 |
| 400 | 8.81 | 121.88 | 3.2801 | 2.5317 | 0.4006 |
| 450 | −5.98 | 132.97 | 3.5833 | 2.6148 | 0.4138 |
| 500 | −22.03 | 144.38 | 3.8622 | 2.6785 | 0.4239 |
| 600 | −57.51 | 167.88 | 4.3591 | 2.7676 | 0.4380 |
| 700 | −96.97 | 191.99 | 4.7903 | 2.8249 | 0.4470 |
| 800 | −139.92 | 216.51 | 5.1702 | 2.8637 | 0.4531 |
| 900 | −185.96 | 241.31 | 5.5092 | 2.8910 | 0.4575 |
| 1000 | −234.77 | 266.31 | 5.8149 | 2.9109 | 0.4606 |

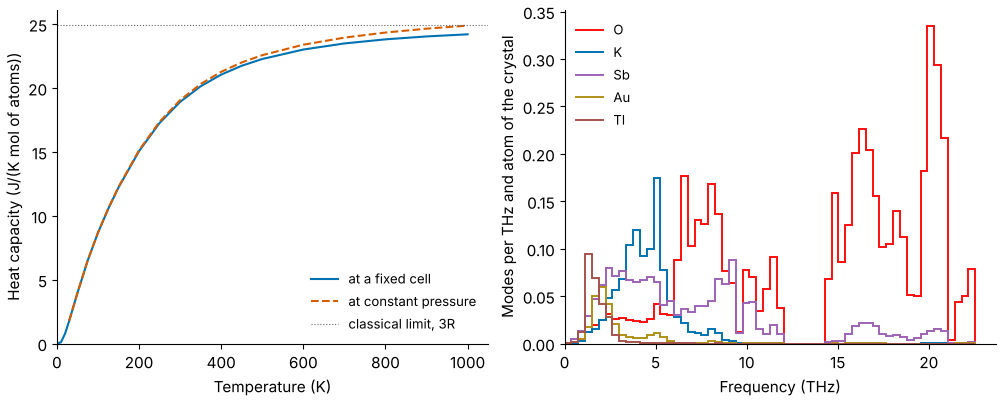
The lattice's heat capacity in F1-2 (left), and the density of the phonons from which it comes, divided among the elements by their shares of each mode's kinetic energy (right).

#### Stiffness

The cell was strained by ±0.6% in each of the six Voigt directions, with shears as engineering strains, and its atoms were relaxed each time. x, y and z are the Cartesian axes in which the conventional cell's unit vectors are a = (−1.000, 0.000, 0.000), b = (0.498, −0.867, 0.000), c = (0.140, 0.200, 0.970). Stresses are in GPa, and positive in tension.

| Strain | xx | yy | zz | yz | xz | xy | Energy (meV/atom) | Largest shift (Å) |
| --- | --- | --- | --- | --- | --- | --- | --- | --- |
| +xx | 1.056 | 0.508 | 0.180 | 0.000 | 0.017 | 0.004 | 0.303 | 0.013 |
| −xx | −1.068 | −0.524 | −0.188 | −0.001 | −0.018 | −0.003 | 0.306 | 0.013 |
| +yy | 0.508 | 1.048 | 0.162 | −0.002 | −0.024 | 0.000 | 0.301 | 0.013 |
| −yy | −0.524 | −1.061 | −0.169 | 0.001 | 0.025 | 0.000 | 0.303 | 0.013 |
| +zz | 0.175 | 0.157 | 0.731 | 0.013 | −0.007 | 0.003 | 0.211 | 0.016 |
| −zz | −0.194 | −0.174 | −0.769 | −0.014 | 0.007 | −0.003 | 0.219 | 0.015 |
| +yz | −0.001 | −0.002 | 0.012 | 0.118 | 0.003 | −0.015 | 0.034 | 0.012 |
| −yz | −0.001 | 0.001 | −0.016 | −0.119 | −0.004 | 0.015 | 0.034 | 0.012 |
| +xz | 0.017 | −0.026 | −0.010 | 0.004 | 0.137 | 0.000 | 0.039 | 0.015 |
| −xz | −0.018 | 0.024 | 0.004 | −0.004 | −0.137 | 0.000 | 0.040 | 0.015 |
| +xy | 0.004 | 0.001 | 0.003 | −0.015 | 0.000 | 0.265 | 0.076 | 0.009 |
| −xy | −0.003 | 0.001 | −0.003 | 0.015 | 0.000 | −0.265 | 0.076 | 0.009 |

Each column of the stiffness is the difference between two such stresses over 0.012. So C₁₁ = (1.056 − (−1.068))/0.012 = 177.0 GPa. Making the matrix symmetric and giving it the relaxed structure's symmetry changes no entry by more than 0.1 GPa.

| C (GPa) | xx | yy | zz | yz | xz | xy |
| --- | --- | --- | --- | --- | --- | --- |
| xx | 177.0 | 86.0 | 30.7 | 0.0 | 2.9 | 0.6 |
| yy | 86.0 | 175.8 | 27.6 | −0.3 | −4.1 | 0.0 |
| zz | 30.7 | 27.6 | 125.0 | 2.3 | −1.2 | 0.5 |
| yz | 0.0 | −0.3 | 2.3 | 19.8 | 0.6 | −2.5 |
| xz | 2.9 | −4.1 | −1.2 | 0.6 | 22.8 | 0.1 |
| xy | 0.6 | 0.0 | 0.5 | −2.5 | 0.1 | 44.2 |

Its least eigenvalue is 19.3 GPa, so it resists every strain. Its inverse is the compliance S, and one over the sum of S's upper left nine entries is the static bulk modulus under even pressure, 78.4 GPa.

#### Grüneisen parameters

The force constants were calculated again in each of the twelve strained cells. A mode with eigenvector e and angular frequency ω then has γᵢ = −⟨e|∂D/∂εᵢ|e⟩/(2ω²) = −∂ln ω/∂εᵢ, where D is the dynamical matrix, and its volume parameter is the mean of γ along x, y and z. The optical modes at Γ are these. Modes within 0.005 THz share their mean. No separate long-range electric term is added to the phonons, so the splitting of longitudinal from transverse optical modes is missing at Γ and rough near it.

| Mode | THz | Mostly | γ xx | γ yy | γ zz | γ volume |
| --- | --- | --- | --- | --- | --- | --- |
| 4 | 1.07 | Tl 56% | 1.90 | 1.60 | 3.13 | 2.21 |
| 5 | 1.24 | Sb 64% | 2.08 | 1.61 | 2.99 | 2.23 |
| 6 | 1.38 | Tl 64% | 1.21 | 2.45 | 2.18 | 1.95 |
| 7 | 1.48 | Tl 42% | 1.30 | 1.70 | 2.66 | 1.89 |
| 8 | 1.57 | Tl 73% | 1.15 | 0.86 | 1.24 | 1.09 |
| 9 | 1.73 | Tl 82% | 1.37 | 0.95 | 2.55 | 1.62 |
| 10 | 1.84 | Au 55% | 0.26 | 1.15 | 0.49 | 0.63 |
| 11 | 1.99 | Au 57% | 1.08 | 1.13 | 1.48 | 1.23 |
| 12 | 2.02 | Au 43% | 1.31 | 0.97 | 1.71 | 1.33 |
| 13 | 2.11 | Tl 50% | 0.71 | 1.40 | 1.25 | 1.12 |
| 14 | 2.17 | Au 76% | 2.57 | 0.52 | 0.94 | 1.34 |
| 15 | 2.25 | Tl 58% | 0.67 | 1.00 | 0.95 | 0.87 |
| 16 | 2.50 | K 46% | 1.18 | 0.86 | 2.97 | 1.67 |
| 17 | 2.51 | K 46% | 1.22 | 0.98 | 1.37 | 1.19 |
| 18 | 2.63 | K 47% | 0.59 | 1.87 | 1.89 | 1.45 |
| 19 | 2.71 | Sb 32% | 0.61 | 0.67 | 1.35 | 0.87 |
| 20 | 2.77 | Sb 42% | 0.96 | 0.60 | 1.78 | 1.11 |
| 21 | 2.87 | K 52% | 0.75 | 0.76 | 1.39 | 0.97 |
| 22 | 2.97 | K 37% | 0.66 | 0.76 | 1.21 | 0.88 |
| 23 | 3.04 | Sb 51% | 0.93 | 0.79 | 1.90 | 1.21 |
| 24 | 3.17 | Sb 57% | 0.04 | 0.43 | 0.74 | 0.40 |
| 25 | 3.27 | Sb 44% | 0.66 | 0.75 | 1.41 | 0.94 |
| 26 | 3.40 | Sb 41% | 0.63 | 0.53 | 1.32 | 0.83 |
| 27 | 3.42 | Sb 85% | −0.67 | −0.54 | 0.32 | −0.30 |
| 28 | 3.44 | Sb 82% | −0.48 | −0.70 | 0.36 | −0.27 |
| 29 | 3.51 | Sb 81% | −0.61 | −0.53 | 0.15 | −0.33 |
| 30 | 3.54 | Sb 80% | −0.53 | −0.39 | 0.34 | −0.19 |
| 31 | 3.60 | K 42% | 0.65 | 1.07 | 1.55 | 1.09 |
| 32 | 3.72 | Sb 49% | 0.67 | 0.74 | 1.82 | 1.07 |
| 33 | 3.84 | K 82% | 1.62 | 1.74 | 3.00 | 2.12 |
| 34 | 3.88 | K 75% | 1.54 | 1.74 | 2.58 | 1.95 |
| 35 | 3.89 | K 78% | 1.97 | 1.46 | 2.73 | 2.05 |
| 36 | 3.92 | K 75% | 1.49 | 1.45 | 2.48 | 1.81 |
| 37 | 3.99 | K 75% | 1.04 | 1.42 | 2.70 | 1.72 |
| 38 | 4.03 | K 78% | 1.62 | 1.07 | 2.63 | 1.77 |
| 39 | 4.16 | K 61% | 1.35 | 1.46 | 1.86 | 1.56 |
| 40 | 4.21 | K 70% | 1.42 | 0.85 | 2.73 | 1.67 |
| 41 | 4.34 | K 76% | 1.59 | 1.57 | 2.41 | 1.86 |
| 42 | 4.55 | K 45% | 0.94 | 1.10 | 1.31 | 1.11 |
| 43 | 4.77 | Sb 48% | 0.89 | 0.89 | 1.36 | 1.05 |
| 44 | 4.86 | Sb 54% | 0.81 | 0.75 | 1.10 | 0.89 |
| 45 | 4.89 | K 65% | 1.65 | 1.73 | 2.94 | 2.11 |
| 46 | 4.95 | K 52% | 1.16 | 1.44 | 2.17 | 1.59 |
| 47 | 4.98 | Sb 43% | 1.29 | 0.94 | 1.70 | 1.31 |
| 48 | 4.98 | K 43% | 1.29 | 0.94 | 1.70 | 1.31 |
| 49 | 5.02 | K 54% | 1.76 | 1.32 | 2.13 | 1.73 |
| 50 | 5.09 | K 67% | 1.41 | 1.68 | 2.50 | 1.86 |
| 51 | 5.14 | K 85% | 1.86 | 1.10 | 2.17 | 1.71 |
| 52 | 5.15 | K 73% | 1.33 | 1.50 | 2.02 | 1.62 |
| 53 | 5.18 | K 39% | 0.93 | 1.45 | 2.11 | 1.50 |
| 54 | 5.43 | K 59% | 1.58 | 1.54 | 2.82 | 1.98 |
| 55 | 5.59 | K 66% | 1.38 | 0.90 | 2.48 | 1.58 |
| 56 | 5.89 | Sb 36% | 1.17 | 0.84 | 1.14 | 1.05 |
| 57 | 5.96 | Sb 40% | 1.05 | 0.74 | 0.98 | 0.92 |
| 58 | 5.99 | O 51% | 0.90 | 1.05 | 0.39 | 0.78 |
| 59 | 6.06 | O 48% | 0.86 | 1.08 | 0.57 | 0.84 |
| 60 | 6.08 | Sb 46% | 0.71 | 1.25 | 0.72 | 0.89 |
| 61 | 6.18 | O 47% | 0.91 | 0.89 | 0.46 | 0.75 |
| 62 | 6.20 | O 50% | 0.84 | 1.06 | 0.70 | 0.87 |
| 63 | 6.26 | O 55% | 1.18 | 0.71 | 1.02 | 0.97 |
| 64 | 6.32 | O 56% | 0.87 | 0.88 | 0.75 | 0.83 |
| 65 | 6.41 | O 71% | 0.93 | 0.83 | 0.79 | 0.85 |
| 66 | 6.48 | O 79% | 0.98 | 0.90 | 0.70 | 0.86 |
| 67 | 6.51 | O 63% | 0.98 | 0.71 | 0.79 | 0.83 |
| 68 | 6.64 | O 62% | 0.97 | 0.99 | 1.13 | 1.03 |
| 69 | 6.71 | O 67% | 0.87 | 0.90 | 1.16 | 0.98 |
| 70 | 6.80 | O 79% | 0.86 | 1.04 | 0.89 | 0.93 |
| 71 | 6.89 | O 74% | 0.88 | 1.11 | 0.84 | 0.94 |
| 72 | 6.95 | O 73% | 1.08 | 0.94 | 1.01 | 1.01 |
| 73 | 7.21 | O 81% | 1.10 | 1.06 | 0.91 | 1.02 |
| 74 | 7.30 | O 76% | 0.91 | 1.16 | 0.70 | 0.92 |
| 75 | 7.40 | O 82% | 0.79 | 1.15 | 0.90 | 0.95 |
| 76 | 7.54 | O 79% | 1.34 | 0.84 | 0.64 | 0.94 |
| 77 | 7.58 | O 79% | 0.99 | 1.17 | 0.73 | 0.96 |
| 78 | 7.66 | O 88% | 1.15 | 0.98 | 0.78 | 0.97 |
| 79 | 7.82 | O 85% | 1.09 | 1.06 | 0.78 | 0.98 |
| 80 | 7.92 | O 81% | 0.95 | 0.88 | 0.83 | 0.89 |
| 81 | 8.01 | O 81% | 0.87 | 1.06 | 0.83 | 0.92 |
| 82 | 8.13 | O 82% | 0.80 | 0.91 | 0.74 | 0.82 |
| 83 | 8.24 | O 81% | 1.19 | 1.21 | 0.92 | 1.10 |
| 84 | 8.34 | O 51% | 1.21 | 1.14 | 0.66 | 1.00 |
| 85 | 8.41 | Sb 48% | 1.10 | 1.12 | 0.62 | 0.95 |
| 86 | 8.48 | O 63% | 1.16 | 1.04 | 0.67 | 0.96 |
| 87 | 8.64 | Sb 53% | 1.12 | 1.14 | 0.53 | 0.93 |
| 88 | 8.83 | O 54% | 1.08 | 0.96 | 0.57 | 0.87 |
| 89 | 9.16 | Sb 68% | 0.64 | 0.65 | 0.25 | 0.51 |
| 90 | 9.21 | Sb 63% | 0.50 | 0.60 | 0.20 | 0.43 |
| 91 | 9.26 | O 53% | 0.53 | 0.43 | 0.27 | 0.41 |
| 92 | 9.29 | O 56% | 0.48 | 0.39 | 0.26 | 0.37 |
| 93 | 9.42 | O 62% | 0.47 | 0.45 | 0.32 | 0.41 |
| 94 | 9.44 | O 55% | 0.48 | 0.49 | 0.34 | 0.44 |
| 95 | 9.48 | O 53% | 0.53 | 0.54 | 0.31 | 0.46 |
| 96 | 9.51 | O 67% | 0.38 | 0.41 | 0.31 | 0.37 |
| 97 | 9.55 | O 55% | 0.51 | 0.53 | 0.40 | 0.48 |
| 98 | 9.60 | O 60% | 0.47 | 0.46 | 0.36 | 0.43 |
| 99 | 9.63 | O 52% | 0.54 | 0.58 | 0.43 | 0.51 |
| 100 | 9.70 | O 66% | 0.43 | 0.50 | 0.41 | 0.45 |
| 101 | 9.76 | O 69% | 0.59 | 0.57 | 0.48 | 0.55 |
| 102 | 9.82 | O 74% | 0.52 | 0.51 | 0.55 | 0.53 |
| 103 | 9.95 | O 76% | 0.51 | 0.39 | 0.58 | 0.50 |
| 104 | 9.99 | O 76% | 0.56 | 0.62 | 0.67 | 0.61 |
| 105 | 11.46 | O 83% | 0.61 | 0.64 | 0.37 | 0.54 |
| 106 | 11.57 | O 80% | 0.56 | 0.58 | 0.36 | 0.50 |
| 107 | 11.72 | O 77% | 0.61 | 0.62 | 0.41 | 0.55 |
| 108 | 11.91 | O 75% | 0.60 | 0.58 | 0.49 | 0.56 |
| 109 | 14.36 | O 97% | 1.70 | 1.41 | 0.54 | 1.22 |
| 110 | 14.48 | O 98% | 1.60 | 1.68 | 0.32 | 1.20 |
| 111 | 14.56 | O 98% | 1.60 | 1.56 | 0.36 | 1.18 |
| 112 | 14.66 | O 99% | 1.56 | 1.67 | 0.34 | 1.19 |
| 113 | 14.86 | O 98% | 1.54 | 1.59 | 0.36 | 1.16 |
| 114 | 14.98 | O 98% | 1.42 | 1.60 | 0.43 | 1.15 |
| 115 | 15.09 | O 98% | 1.42 | 1.46 | 0.40 | 1.09 |
| 116 | 15.15 | O 99% | 1.37 | 1.54 | 0.41 | 1.11 |
| 117 | 15.45 | O 91% | 1.38 | 1.19 | 0.41 | 0.99 |
| 118 | 15.53 | O 91% | 1.31 | 1.26 | 0.55 | 1.04 |
| 119 | 15.63 | O 93% | 1.24 | 1.37 | 0.59 | 1.07 |
| 120 | 15.66 | O 93% | 1.26 | 1.29 | 0.46 | 1.00 |
| 121 | 16.06 | O 87% | 1.25 | 1.53 | 0.50 | 1.09 |
| 122 | 16.16 | O 88% | 1.46 | 1.22 | 0.48 | 1.06 |
| 123 | 16.20 | O 88% | 1.30 | 1.21 | 0.35 | 0.95 |
| 124 | 16.29 | O 88% | 1.05 | 1.45 | 0.40 | 0.97 |
| 125 | 16.39 | O 90% | 1.26 | 1.24 | 0.30 | 0.93 |
| 126 | 16.41 | O 87% | 1.21 | 1.34 | 0.48 | 1.01 |
| 127 | 16.44 | O 89% | 1.41 | 1.12 | 0.39 | 0.97 |
| 128 | 16.52 | O 87% | 1.41 | 1.02 | 0.44 | 0.96 |
| 129 | 16.54 | O 92% | 1.30 | 1.39 | 0.60 | 1.09 |
| 130 | 16.57 | O 90% | 1.48 | 1.10 | 0.48 | 1.02 |
| 131 | 16.69 | O 88% | 1.26 | 1.15 | 0.53 | 0.98 |
| 132 | 16.77 | O 89% | 1.12 | 1.27 | 0.26 | 0.88 |
| 133 | 16.83 | O 91% | 1.08 | 1.46 | 0.45 | 1.00 |
| 134 | 16.86 | O 87% | 1.03 | 1.44 | 0.42 | 0.96 |
| 135 | 16.96 | O 89% | 1.20 | 1.39 | 0.51 | 1.03 |
| 136 | 16.99 | O 92% | 1.23 | 1.30 | 0.42 | 0.98 |
| 137 | 17.07 | O 88% | 1.09 | 1.28 | 0.33 | 0.90 |
| 138 | 17.11 | O 91% | 1.30 | 1.21 | 0.49 | 1.00 |
| 139 | 17.21 | O 86% | 1.26 | 1.01 | 0.40 | 0.89 |
| 140 | 17.30 | O 92% | 1.30 | 1.08 | 0.42 | 0.93 |
| 141 | 17.62 | O 92% | 1.23 | 1.09 | 0.21 | 0.84 |
| 142 | 17.72 | O 96% | 1.22 | 1.15 | 0.20 | 0.86 |
| 143 | 17.81 | O 98% | 1.25 | 1.07 | 0.14 | 0.82 |
| 144 | 17.85 | O 96% | 1.12 | 1.09 | 0.14 | 0.78 |
| 145 | 17.96 | O 98% | 1.02 | 1.10 | 0.21 | 0.78 |
| 146 | 18.00 | O 96% | 1.19 | 1.06 | 0.22 | 0.82 |
| 147 | 18.11 | O 93% | 1.12 | 1.19 | 0.20 | 0.84 |
| 148 | 18.13 | O 91% | 1.07 | 1.10 | 0.15 | 0.77 |
| 149 | 18.21 | O 95% | 0.97 | 1.21 | 0.28 | 0.82 |
| 150 | 18.84 | O 95% | 1.09 | 1.17 | 0.29 | 0.85 |
| 151 | 18.90 | O 95% | 1.17 | 1.11 | 0.12 | 0.80 |
| 152 | 19.68 | O 95% | 0.54 | 0.69 | 0.53 | 0.59 |
| 153 | 19.78 | O 96% | 0.52 | 0.71 | 0.49 | 0.57 |
| 154 | 19.83 | O 97% | 0.53 | 0.59 | 0.46 | 0.53 |
| 155 | 19.85 | O 96% | 0.51 | 0.52 | 0.43 | 0.49 |
| 156 | 19.91 | O 96% | 0.61 | 0.60 | 0.50 | 0.57 |
| 157 | 19.93 | O 96% | 0.56 | 0.55 | 0.50 | 0.53 |
| 158 | 19.97 | O 97% | 0.53 | 0.63 | 0.45 | 0.53 |
| 159 | 20.02 | O 95% | 0.63 | 0.59 | 0.51 | 0.58 |
| 160 | 20.05 | O 96% | 0.66 | 0.56 | 0.44 | 0.55 |
| 161 | 20.11 | O 97% | 0.59 | 0.65 | 0.43 | 0.55 |
| 162 | 20.18 | O 96% | 0.74 | 0.54 | 0.52 | 0.60 |
| 163 | 20.26 | O 96% | 0.72 | 0.52 | 0.53 | 0.59 |
| 164 | 20.31 | O 94% | 0.72 | 0.65 | 0.44 | 0.60 |
| 165 | 20.34 | O 93% | 0.78 | 0.70 | 0.43 | 0.63 |
| 166 | 20.37 | O 94% | 0.77 | 0.66 | 0.40 | 0.61 |
| 167 | 20.39 | O 96% | 0.74 | 0.67 | 0.44 | 0.62 |
| 168 | 20.49 | O 94% | 0.96 | 0.65 | 0.46 | 0.69 |
| 169 | 20.56 | O 95% | 0.87 | 0.84 | 0.39 | 0.70 |
| 170 | 20.59 | O 93% | 0.86 | 0.92 | 0.33 | 0.70 |
| 171 | 20.64 | O 92% | 0.94 | 0.81 | 0.39 | 0.71 |
| 172 | 20.68 | O 93% | 0.90 | 0.90 | 0.33 | 0.71 |
| 173 | 20.74 | O 95% | 0.88 | 0.94 | 0.35 | 0.72 |
| 174 | 20.79 | O 96% | 1.00 | 0.91 | 0.27 | 0.73 |
| 175 | 20.83 | O 95% | 1.02 | 0.76 | 0.35 | 0.71 |
| 176 | 21.00 | O 94% | 0.97 | 0.88 | 0.34 | 0.73 |
| 177 | 21.56 | O 98% | 0.42 | 0.17 | 1.15 | 0.58 |
| 178 | 21.89 | O 98% | 0.28 | 0.34 | 1.23 | 0.62 |
| 179 | 22.17 | O 97% | 0.21 | 0.35 | 1.13 | 0.56 |
| 180 | 22.34 | O 97% | 0.30 | 0.40 | 1.10 | 0.60 |

Over the whole mesh, with the branches numbered by frequency at each wave vector:

| Branch | Range (THz) | Mean γ | Its standard deviation | Heat capacity at 300 K (k) | Mostly |
| --- | --- | --- | --- | --- | --- |
| 1 | 0.32i to 1.21 | 0.79 | 0.50 | 0.974 | Tl 46% |
| 2 | 0.20 to 1.33 | 0.89 | 0.67 | 0.997 | Tl 45% |
| 3 | 0.41 to 1.41 | 1.20 | 0.37 | 0.997 | Tl 55% |
| 4 | 1.02 to 1.47 | 1.24 | 0.38 | 0.996 | Tl 55% |
| 5 | 1.20 to 1.56 | 1.30 | 0.49 | 0.995 | Tl 53% |
| 6 | 1.38 to 1.63 | 1.12 | 0.52 | 0.995 | Tl 47% |
| 7 | 1.47 to 1.72 | 0.90 | 0.53 | 0.994 | Tl 38% |
| 8 | 1.58 to 1.80 | 0.77 | 0.36 | 0.994 | Tl 32% |
| 9 | 1.68 to 1.92 | 0.71 | 0.49 | 0.993 | Sb 28% |
| 10 | 1.79 to 1.99 | 0.58 | 0.36 | 0.992 | Au 34% |
| 11 | 1.84 to 2.07 | 0.80 | 0.42 | 0.992 | Au 30% |
| 12 | 1.93 to 2.13 | 0.81 | 0.32 | 0.991 | Au 31% |
| 13 | 2.03 to 2.23 | 0.76 | 0.33 | 0.990 | Sb 30% |
| 14 | 2.08 to 2.30 | 0.76 | 0.32 | 0.990 | Sb 30% |
| 15 | 2.16 to 2.38 | 0.81 | 0.18 | 0.989 | Sb 32% |
| 16 | 2.23 to 2.49 | 0.86 | 0.30 | 0.988 | Sb 37% |
| 17 | 2.32 to 2.56 | 0.92 | 0.26 | 0.987 | Sb 33% |
| 18 | 2.40 to 2.62 | 0.92 | 0.26 | 0.987 | Sb 35% |
| 19 | 2.44 to 2.73 | 0.90 | 0.21 | 0.986 | Sb 37% |
| 20 | 2.52 to 2.79 | 0.93 | 0.25 | 0.985 | Sb 35% |
| 21 | 2.62 to 2.87 | 0.88 | 0.20 | 0.984 | Sb 37% |
| 22 | 2.73 to 2.96 | 0.91 | 0.19 | 0.983 | Sb 42% |
| 23 | 2.82 to 3.07 | 0.88 | 0.16 | 0.982 | K 37% |
| 24 | 2.89 to 3.18 | 0.90 | 0.29 | 0.981 | Sb 43% |
| 25 | 2.93 to 3.30 | 0.92 | 0.33 | 0.979 | Sb 41% |
| 26 | 3.04 to 3.36 | 1.00 | 0.39 | 0.978 | Sb 40% |
| 27 | 3.12 to 3.44 | 0.99 | 0.41 | 0.977 | Sb 42% |
| 28 | 3.19 to 3.53 | 1.02 | 0.36 | 0.976 | Sb 42% |
| 29 | 3.33 to 3.60 | 1.10 | 0.38 | 0.975 | K 44% |
| 30 | 3.46 to 3.66 | 1.18 | 0.31 | 0.974 | K 45% |
| 31 | 3.57 to 3.73 | 1.38 | 0.19 | 0.972 | K 55% |
| 32 | 3.66 to 3.80 | 1.45 | 0.15 | 0.971 | K 57% |
| 33 | 3.72 to 3.88 | 1.43 | 0.17 | 0.970 | K 57% |
| 34 | 3.77 to 3.94 | 1.39 | 0.16 | 0.969 | K 55% |
| 35 | 3.83 to 4.05 | 1.37 | 0.17 | 0.968 | K 56% |
| 36 | 3.88 to 4.11 | 1.33 | 0.19 | 0.967 | K 53% |
| 37 | 4.00 to 4.17 | 1.47 | 0.24 | 0.965 | K 56% |
| 38 | 4.03 to 4.25 | 1.43 | 0.27 | 0.964 | K 53% |
| 39 | 4.11 to 4.32 | 1.46 | 0.32 | 0.962 | K 51% |
| 40 | 4.21 to 4.40 | 1.45 | 0.27 | 0.961 | K 50% |
| 41 | 4.30 to 4.53 | 1.36 | 0.30 | 0.959 | K 47% |
| 42 | 4.38 to 4.61 | 1.28 | 0.19 | 0.958 | K 45% |
| 43 | 4.49 to 4.80 | 1.29 | 0.22 | 0.955 | K 42% |
| 44 | 4.57 to 4.86 | 1.33 | 0.32 | 0.954 | K 44% |
| 45 | 4.67 to 4.91 | 1.58 | 0.19 | 0.953 | K 53% |
| 46 | 4.74 to 4.94 | 1.55 | 0.20 | 0.951 | K 54% |
| 47 | 4.79 to 4.97 | 1.64 | 0.21 | 0.950 | K 57% |
| 48 | 4.86 to 5.03 | 1.67 | 0.19 | 0.949 | K 59% |
| 49 | 4.96 to 5.09 | 1.73 | 0.17 | 0.948 | K 64% |
| 50 | 5.04 to 5.15 | 1.63 | 0.17 | 0.947 | K 59% |
| 51 | 5.11 to 5.19 | 1.62 | 0.12 | 0.945 | K 59% |
| 52 | 5.15 to 5.25 | 1.63 | 0.13 | 0.944 | K 64% |
| 53 | 5.19 to 5.33 | 1.54 | 0.18 | 0.943 | K 56% |
| 54 | 5.26 to 5.58 | 1.54 | 0.21 | 0.941 | K 54% |
| 55 | 5.32 to 5.86 | 1.47 | 0.15 | 0.939 | K 54% |
| 56 | 5.36 to 5.92 | 1.32 | 0.19 | 0.937 | K 39% |
| 57 | 5.43 to 5.99 | 1.28 | 0.19 | 0.934 | K 41% |
| 58 | 5.51 to 6.01 | 1.12 | 0.19 | 0.932 | Sb 39% |
| 59 | 5.76 to 6.06 | 1.13 | 0.28 | 0.929 | Sb 37% |
| 60 | 6.02 to 6.22 | 1.15 | 0.19 | 0.924 | K 44% |
| 61 | 6.19 to 6.34 | 0.82 | 0.03 | 0.920 | O 77% |
| 62 | 6.21 to 6.43 | 0.87 | 0.06 | 0.918 | O 76% |
| 63 | 6.26 to 6.48 | 0.86 | 0.06 | 0.917 | O 72% |
| 64 | 6.32 to 6.56 | 0.86 | 0.05 | 0.915 | O 74% |
| 65 | 6.43 to 6.61 | 0.86 | 0.04 | 0.914 | O 78% |
| 66 | 6.49 to 6.69 | 0.84 | 0.05 | 0.911 | O 77% |
| 67 | 6.52 to 6.77 | 0.84 | 0.05 | 0.910 | O 75% |
| 68 | 6.60 to 6.91 | 0.93 | 0.05 | 0.908 | O 73% |
| 69 | 6.71 to 7.06 | 0.91 | 0.06 | 0.903 | O 68% |
| 70 | 6.80 to 7.15 | 0.92 | 0.05 | 0.901 | O 70% |
| 71 | 6.90 to 7.25 | 0.90 | 0.07 | 0.899 | O 70% |
| 72 | 6.96 to 7.41 | 0.92 | 0.06 | 0.897 | O 67% |
| 73 | 7.17 to 7.48 | 0.92 | 0.05 | 0.894 | O 72% |
| 74 | 7.26 to 7.56 | 0.91 | 0.05 | 0.892 | O 72% |
| 75 | 7.36 to 7.64 | 0.93 | 0.05 | 0.889 | O 70% |
| 76 | 7.39 to 7.71 | 0.92 | 0.04 | 0.887 | O 73% |
| 77 | 7.56 to 7.81 | 0.90 | 0.05 | 0.884 | O 74% |
| 78 | 7.61 to 7.88 | 0.90 | 0.08 | 0.882 | O 69% |
| 79 | 7.72 to 7.96 | 0.89 | 0.06 | 0.880 | O 74% |
| 80 | 7.88 to 8.02 | 0.89 | 0.06 | 0.876 | O 75% |
| 81 | 7.96 to 8.09 | 0.88 | 0.07 | 0.874 | O 74% |
| 82 | 8.08 to 8.15 | 0.87 | 0.03 | 0.871 | O 76% |
| 83 | 8.13 to 8.31 | 0.94 | 0.09 | 0.868 | O 73% |
| 84 | 8.16 to 8.34 | 0.91 | 0.05 | 0.867 | O 68% |
| 85 | 8.19 to 8.41 | 0.87 | 0.06 | 0.865 | O 67% |
| 86 | 8.23 to 8.48 | 0.84 | 0.07 | 0.864 | O 66% |
| 87 | 8.28 to 8.64 | 0.82 | 0.06 | 0.861 | O 62% |
| 88 | 8.35 to 8.82 | 0.74 | 0.07 | 0.857 | O 64% |
| 89 | 8.39 to 9.16 | 0.62 | 0.10 | 0.854 | O 54% |
| 90 | 8.45 to 9.21 | 0.62 | 0.10 | 0.852 | O 51% |
| 91 | 8.54 to 9.27 | 0.62 | 0.10 | 0.850 | O 56% |
| 92 | 8.65 to 9.29 | 0.64 | 0.12 | 0.848 | O 55% |
| 93 | 8.77 to 9.35 | 0.58 | 0.06 | 0.842 | Sb 51% |
| 94 | 8.81 to 9.38 | 0.59 | 0.06 | 0.840 | Sb 52% |
| 95 | 8.86 to 9.45 | 0.59 | 0.05 | 0.838 | Sb 59% |
| 96 | 8.92 to 9.52 | 0.59 | 0.06 | 0.836 | Sb 61% |
| 97 | 9.60 to 10.21 | 0.42 | 0.03 | 0.815 | O 59% |
| 98 | 9.64 to 10.26 | 0.42 | 0.03 | 0.811 | O 62% |
| 99 | 9.70 to 10.39 | 0.41 | 0.02 | 0.808 | O 62% |
| 100 | 9.76 to 10.45 | 0.44 | 0.03 | 0.805 | O 63% |
| 101 | 9.81 to 10.59 | 0.41 | 0.04 | 0.800 | O 60% |
| 102 | 9.87 to 10.66 | 0.43 | 0.03 | 0.797 | O 61% |
| 103 | 10.00 to 11.07 | 0.49 | 0.02 | 0.787 | O 80% |
| 104 | 10.12 to 11.15 | 0.51 | 0.02 | 0.779 | O 85% |
| 105 | 11.18 to 11.45 | 0.54 | 0.01 | 0.767 | O 84% |
| 106 | 11.24 to 11.57 | 0.54 | 0.02 | 0.763 | O 82% |
| 107 | 11.48 to 11.72 | 0.57 | 0.02 | 0.757 | O 79% |
| 108 | 11.62 to 11.91 | 0.59 | 0.02 | 0.751 | O 78% |
| 109 | 14.38 to 14.64 | 1.20 | 0.01 | 0.649 | O 97% |
| 110 | 14.49 to 14.78 | 1.18 | 0.02 | 0.644 | O 97% |
| 111 | 14.57 to 14.91 | 1.16 | 0.02 | 0.641 | O 98% |
| 112 | 14.67 to 14.98 | 1.16 | 0.02 | 0.638 | O 98% |
| 113 | 14.88 to 15.07 | 1.14 | 0.02 | 0.633 | O 98% |
| 114 | 14.99 to 15.13 | 1.13 | 0.02 | 0.630 | O 98% |
| 115 | 15.09 to 15.54 | 1.11 | 0.03 | 0.620 | O 95% |
| 116 | 15.16 to 15.63 | 1.12 | 0.03 | 0.617 | O 95% |
| 117 | 15.46 to 15.72 | 1.04 | 0.05 | 0.609 | O 91% |
| 118 | 15.54 to 15.79 | 1.05 | 0.04 | 0.606 | O 91% |
| 119 | 15.66 to 15.89 | 1.04 | 0.03 | 0.603 | O 91% |
| 120 | 15.73 to 16.00 | 1.04 | 0.03 | 0.599 | O 91% |
| 121 | 15.92 to 16.07 | 1.03 | 0.04 | 0.596 | O 91% |
| 122 | 15.96 to 16.16 | 1.02 | 0.04 | 0.593 | O 91% |
| 123 | 16.03 to 16.24 | 0.98 | 0.04 | 0.591 | O 91% |
| 124 | 16.11 to 16.32 | 0.96 | 0.03 | 0.589 | O 92% |
| 125 | 16.18 to 16.39 | 0.95 | 0.03 | 0.586 | O 91% |
| 126 | 16.23 to 16.42 | 0.97 | 0.03 | 0.584 | O 91% |
| 127 | 16.28 to 16.48 | 0.97 | 0.03 | 0.582 | O 91% |
| 128 | 16.34 to 16.52 | 0.98 | 0.03 | 0.580 | O 91% |
| 129 | 16.42 to 16.57 | 0.97 | 0.03 | 0.577 | O 91% |
| 130 | 16.50 to 16.64 | 0.98 | 0.04 | 0.574 | O 90% |
| 131 | 16.57 to 16.74 | 0.98 | 0.03 | 0.571 | O 90% |
| 132 | 16.64 to 16.82 | 0.97 | 0.03 | 0.568 | O 90% |
| 133 | 16.71 to 16.87 | 0.98 | 0.02 | 0.566 | O 91% |
| 134 | 16.80 to 16.93 | 0.98 | 0.03 | 0.563 | O 91% |
| 135 | 16.90 to 17.03 | 0.96 | 0.02 | 0.560 | O 90% |
| 136 | 16.98 to 17.12 | 0.95 | 0.02 | 0.556 | O 89% |
| 137 | 17.06 to 17.17 | 0.95 | 0.02 | 0.554 | O 90% |
| 138 | 17.12 to 17.33 | 0.94 | 0.04 | 0.550 | O 90% |
| 139 | 17.16 to 17.54 | 0.86 | 0.04 | 0.545 | O 89% |
| 140 | 17.34 to 17.64 | 0.85 | 0.04 | 0.539 | O 91% |
| 141 | 17.58 to 17.81 | 0.81 | 0.04 | 0.534 | O 91% |
| 142 | 17.67 to 18.07 | 0.81 | 0.02 | 0.527 | O 92% |
| 143 | 17.80 to 18.21 | 0.81 | 0.02 | 0.523 | O 92% |
| 144 | 17.86 to 18.31 | 0.82 | 0.02 | 0.518 | O 93% |
| 145 | 17.96 to 18.43 | 0.80 | 0.02 | 0.515 | O 94% |
| 146 | 18.02 to 18.51 | 0.81 | 0.03 | 0.511 | O 95% |
| 147 | 18.13 to 18.60 | 0.81 | 0.02 | 0.508 | O 95% |
| 148 | 18.20 to 18.65 | 0.82 | 0.02 | 0.505 | O 94% |
| 149 | 18.40 to 18.83 | 0.84 | 0.02 | 0.497 | O 94% |
| 150 | 18.75 to 18.96 | 0.81 | 0.02 | 0.493 | O 93% |
| 151 | 18.89 to 19.67 | 0.68 | 0.05 | 0.477 | O 90% |
| 152 | 19.32 to 19.78 | 0.64 | 0.03 | 0.470 | O 92% |
| 153 | 19.48 to 19.82 | 0.60 | 0.03 | 0.465 | O 93% |
| 154 | 19.68 to 19.85 | 0.58 | 0.03 | 0.462 | O 94% |
| 155 | 19.79 to 19.89 | 0.56 | 0.02 | 0.459 | O 96% |
| 156 | 19.85 to 19.94 | 0.55 | 0.02 | 0.457 | O 97% |
| 157 | 19.92 to 19.98 | 0.54 | 0.02 | 0.455 | O 96% |
| 158 | 19.96 to 20.02 | 0.55 | 0.02 | 0.454 | O 96% |
| 159 | 20.00 to 20.06 | 0.55 | 0.01 | 0.453 | O 96% |
| 160 | 20.04 to 20.13 | 0.55 | 0.01 | 0.451 | O 96% |
| 161 | 20.11 to 20.21 | 0.57 | 0.02 | 0.449 | O 96% |
| 162 | 20.15 to 20.25 | 0.58 | 0.02 | 0.448 | O 96% |
| 163 | 20.20 to 20.29 | 0.60 | 0.01 | 0.446 | O 96% |
| 164 | 20.25 to 20.31 | 0.60 | 0.02 | 0.444 | O 95% |
| 165 | 20.29 to 20.38 | 0.59 | 0.02 | 0.443 | O 96% |
| 166 | 20.33 to 20.44 | 0.61 | 0.02 | 0.441 | O 96% |
| 167 | 20.39 to 20.48 | 0.62 | 0.02 | 0.440 | O 95% |
| 168 | 20.42 to 20.56 | 0.65 | 0.03 | 0.438 | O 95% |
| 169 | 20.48 to 20.62 | 0.67 | 0.02 | 0.436 | O 94% |
| 170 | 20.52 to 20.67 | 0.69 | 0.03 | 0.434 | O 94% |
| 171 | 20.63 to 20.73 | 0.72 | 0.02 | 0.432 | O 94% |
| 172 | 20.66 to 20.80 | 0.72 | 0.02 | 0.430 | O 94% |
| 173 | 20.74 to 20.87 | 0.74 | 0.02 | 0.428 | O 95% |
| 174 | 20.79 to 20.92 | 0.74 | 0.01 | 0.426 | O 95% |
| 175 | 20.83 to 21.00 | 0.74 | 0.02 | 0.424 | O 94% |
| 176 | 20.95 to 21.24 | 0.70 | 0.02 | 0.420 | O 93% |
| 177 | 21.55 to 21.58 | 0.58 | 0.00 | 0.403 | O 98% |
| 178 | 21.88 to 21.97 | 0.62 | 0.01 | 0.392 | O 98% |
| 179 | 22.17 to 22.32 | 0.57 | 0.01 | 0.383 | O 97% |
| 180 | 22.23 to 22.55 | 0.58 | 0.01 | 0.381 | O 97% |

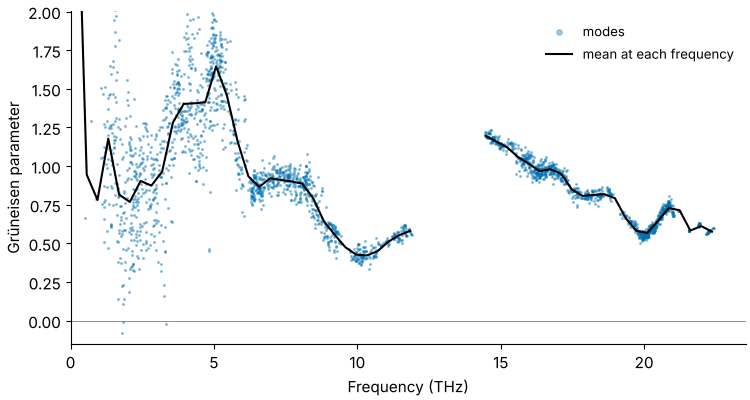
The volume Grüneisen parameters of 2,500 modes of F1-2 picked at random from the mesh, of which 6 lie outside the plot. A positive one softens as the crystal swells. Modes with a negative one hold 0.3% of the heat capacity at 300 K.

#### Expansion to first order

Warming at a fixed cell builds up a thermal pressure, positive in compression, whose slope with temperature is Σ c·γᵢ/V over the modes, where c is a mode's heat capacity. Letting the cell yield turns that into α = S·Σ c·γ/V. At 300 K, Cv = 2.2745 k per atom and V = 15.292 Å³ per atom, so Cv/V = 2.0535 MPa/K.

| Direction | γ, weighted by heat capacity | Thermal pressure's slope (MPa/K) | α (10⁻⁶/K) |
| --- | --- | --- | --- |
| xx | 0.943 | 1.937 | 5.58 |
| yy | 0.931 | 1.911 | 6.03 |
| zz | 0.997 | 2.048 | 13.77 |
| yz | −0.019 | −0.039 | −3.63 |
| xz | 0.013 | 0.027 | 2.37 |
| xy | −0.002 | −0.003 | −0.51 |

The first three add up to a volume coefficient of 25.4×10⁻⁶/K, and the shears are engineering strains. The tensor's principal values are 5.4, 5.6, 14.3×10⁻⁶/K. Zero-point motion alone swells the static cell by 0.69% in volume. The heat capacity at constant pressure adds T·V·α·C·α, which is 0.0169 k per atom at 300 K.

| T (K) | γ = αBV/Cv | α along a (10⁻⁶/K) | along b | along c | α volume | Volume over the static one (%) | Cp (J/(K mol of atoms)) |
| --- | --- | --- | --- | --- | --- | --- | --- |
| 30 | 1.105 | 0.26 | 0.45 | 1.81 | 2.73 | 0.689 | 1.786 |
| 40 | 1.144 | 0.48 | 0.75 | 2.96 | 4.54 | 0.693 | 2.869 |
| 50 | 1.171 | 0.73 | 1.06 | 4.14 | 6.41 | 0.698 | 3.958 |
| 75 | 1.176 | 1.40 | 1.84 | 6.66 | 10.57 | 0.720 | 6.503 |
| 100 | 1.143 | 2.04 | 2.52 | 8.40 | 13.72 | 0.750 | 8.683 |
| 125 | 1.107 | 2.63 | 3.14 | 9.60 | 16.16 | 0.788 | 10.568 |
| 150 | 1.074 | 3.19 | 3.72 | 10.46 | 18.17 | 0.831 | 12.253 |
| 200 | 1.024 | 4.19 | 4.74 | 11.63 | 21.35 | 0.930 | 15.124 |
| 250 | 0.991 | 4.99 | 5.54 | 12.39 | 23.68 | 1.043 | 17.363 |
| 300 | 0.970 | 5.59 | 6.14 | 12.91 | 25.39 | 1.166 | 19.052 |
| 350 | 0.955 | 6.03 | 6.59 | 13.28 | 26.63 | 1.296 | 20.316 |
| 400 | 0.946 | 6.36 | 6.92 | 13.55 | 27.55 | 1.431 | 21.270 |
| 450 | 0.938 | 6.61 | 7.16 | 13.75 | 28.24 | 1.571 | 22.000 |
| 500 | 0.933 | 6.80 | 7.35 | 13.90 | 28.77 | 1.714 | 22.570 |
| 600 | 0.926 | 7.06 | 7.62 | 14.11 | 29.51 | 2.005 | 23.389 |
| 700 | 0.922 | 7.23 | 7.79 | 14.25 | 29.98 | 2.303 | 23.943 |
| 800 | 0.919 | 7.35 | 7.90 | 14.34 | 30.29 | 2.604 | 24.341 |
| 900 | 0.917 | 7.43 | 7.98 | 14.40 | 30.52 | 2.908 | 24.644 |
| 1000 | 0.916 | 7.49 | 8.04 | 14.45 | 30.68 | 3.214 | 24.884 |

Under 30 K the mesh is too coarse for the few modes that count.

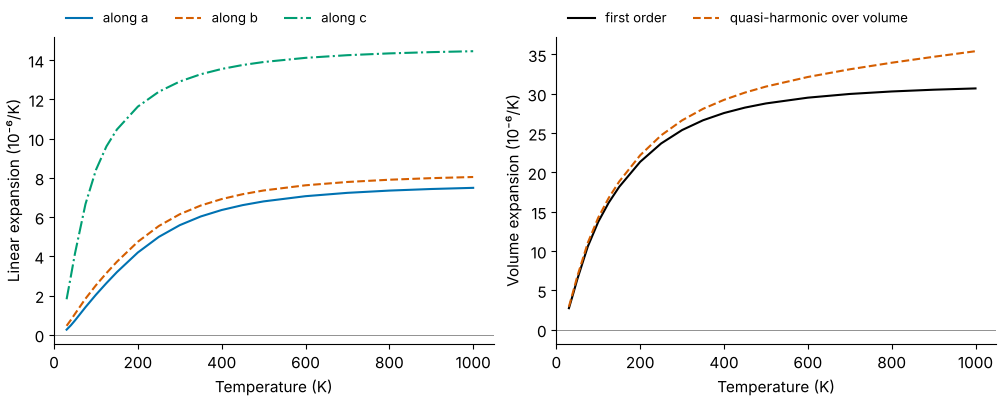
The coefficients of thermal expansion of F1-2, along the conventional cell's axes to first order (left) and of its volume (right). The quasi-harmonic curve ends where its least free energy leaves the volumes in the fit, or at 1,000 K.

#### The quasi-harmonic approximation over volume

At each of these volumes the cell's shape and the atoms were relaxed in the static potential, and the phonons were calculated again. Energies are in meV per atom, the static one being measured from the static minimum.

| Change (%) | Volume (Å³/atom) | Static energy | Static pressure (GPa) | Lowest mode (THz) | Mean (THz) | Phonons' free energy at 0 K | 300 K | 600 K | 900 K | In the fit |
| --- | --- | --- | --- | --- | --- | --- | --- | --- | --- | --- |
| −3.5 | 14.757 | 4.97 | 3.096 | 0.29i | 11.044 | 68.51 | 37.29 | −52.21 | −178.30 | yes |
| −2.0 | 14.986 | 1.57 | 1.680 | 0.30i | 10.910 | 67.68 | 35.95 | −54.48 | −181.57 | yes |
| −1.0 | 15.139 | 0.38 | 0.812 | 0.31i | 10.823 | 67.14 | 35.07 | −55.99 | −183.76 | yes |
| 0.0 | 15.292 | 0.00 | 0.000 | 0.32i | 10.739 | 66.62 | 34.18 | −57.51 | −185.96 | yes |
| 1.0 | 15.445 | 0.37 | −0.757 | 0.33i | 10.658 | 66.11 | 33.31 | −59.00 | −188.13 | yes |
| 2.0 | 15.598 | 1.43 | −1.460 | 0.33i | 10.579 | 65.63 | 32.47 | −60.47 | −190.26 | yes |
| 3.5 | 15.828 | 4.21 | −2.412 | 0.36i | 10.467 | 64.93 | 31.21 | −62.66 | −193.45 | yes |
| 5.0 | 16.057 | 8.27 | −3.232 | 0.37i | 10.363 | 64.29 | 30.04 | −64.71 | −196.44 | yes |
| 7.0 | 16.363 | 15.30 | −4.083 | 0.36i | 10.245 | 63.55 | 28.55 | −67.36 | −200.31 | yes |
| 9.5 | 16.745 | 25.72 | −4.465 | 0.71i | 10.179 | 63.15 | 27.65 | −68.95 | −202.59 | no |

Modes that are imaginary or under 0.1 THz are left out of the sums, and take their entropy with them. So the fit uses the longest run of volumes round the static one in which a real lowest mode keeps a third of its frequency, the share that is left out changes by under 0.05%, the cell relaxed, and the results lie on smooth curves.

The static energy is fitted by a third-order Birch–Murnaghan curve, which gives the calculated pressures within 0.08 GPa, and the phonons' free energy by a parabola, which misses it at 300 K by at most 0.028 meV per atom. Their sum F is least at the equilibrium volume. There B = V·∂²F/∂V², α = (∂s/∂V)/B with s the entropy, and Cp = Cv + T·V·B·α².

| T (K) | Volume (Å³/atom) | B (GPa) | α volume (10⁻⁶/K) | The same to first order | Cp (J/(K mol of atoms)) |
| --- | --- | --- | --- | --- | --- |
| 0 | 15.3941 | 76.7 | 0.0 | 0.0 | 0.000 |
| 50 | 15.3961 | 76.6 | 6.8 | 6.4 | 4.004 |
| 75 | 15.3998 | 76.4 | 11.0 | 10.6 | 6.559 |
| 100 | 15.4046 | 76.2 | 14.3 | 13.7 | 8.741 |
| 125 | 15.4106 | 75.9 | 16.8 | 16.2 | 10.630 |
| 150 | 15.4174 | 75.6 | 18.8 | 18.2 | 12.319 |
| 200 | 15.4331 | 75.1 | 22.2 | 21.3 | 15.199 |
| 250 | 15.4515 | 74.4 | 24.7 | 23.7 | 17.441 |
| 300 | 15.4712 | 73.8 | 26.6 | 25.4 | 19.130 |
| 350 | 15.4925 | 73.1 | 28.1 | 26.6 | 20.394 |
| 400 | 15.5146 | 72.5 | 29.2 | 27.6 | 21.346 |
| 450 | 15.5378 | 71.8 | 30.2 | 28.2 | 22.076 |
| 500 | 15.5615 | 71.1 | 30.9 | 28.8 | 22.646 |
| 600 | 15.6105 | 69.8 | 32.1 | 29.5 | 23.467 |
| 700 | 15.6619 | 68.4 | 33.1 | 30.0 | 24.027 |
| 800 | 15.7145 | 67.1 | 33.9 | 30.3 | 24.434 |
| 900 | 15.7683 | 65.8 | 34.7 | 30.5 | 24.748 |
| 1000 | 15.8237 | 64.4 | 35.4 | 30.7 | 25.004 |

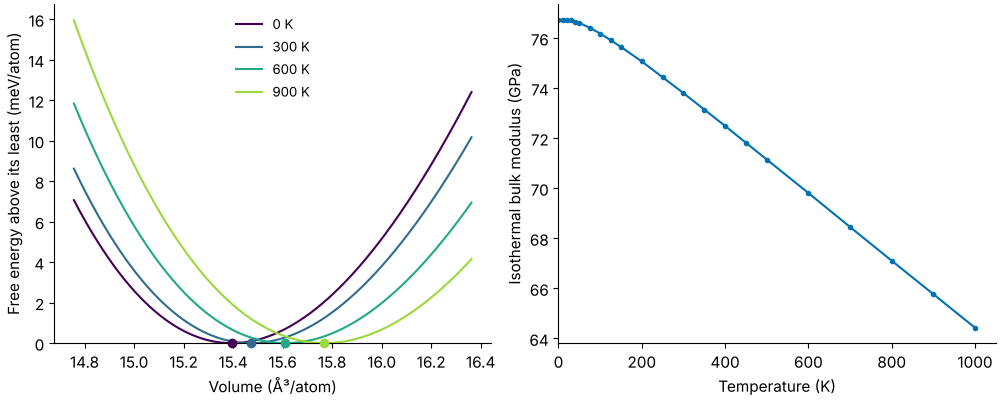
The fitted quasi-harmonic free energy of F1-2 against volume, each curve measured from its own lowest value, with a dot on each minimum that lies inside the range (left). The bulk modulus is the curvature at the minimum (right).

#### Error bars

The first-order calculation was repeated with a supercell of 1080 atoms, a mesh of 6×6×4 and strains of ±1.0%. Its lowest mode is 0.21 THz. At 300 K the two runs give the following.

| Run | α along a (10⁻⁶/K) | along b | along c | α volume | γ = αBV/Cv | Static B (GPa) | Cp (J/(K mol of atoms)) | Entropy (J/(K mol of atoms)) |
| --- | --- | --- | --- | --- | --- | --- | --- | --- |
| Main | 5.59 | 6.14 | 12.91 | 25.39 | 0.97 | 78.44 | 19.05 | 21.51 |
| Repeated | 5.58 | 6.04 | 13.22 | 25.44 | 0.97 | 78.41 | 19.06 | 21.52 |

The fit over volume was repeated without an outer volume.

| Fit | B (GPa) | α volume (10⁻⁶/K) |
| --- | --- | --- |
| All volumes | 73.80 | 26.62 |
| Without the smallest | 74.64 | 26.50 |
| Without the largest | 73.84 | 26.69 |

| Value | Source | Arithmetic | Change |
| --- | --- | --- | --- |
| Volume expansion, first order (10⁻⁶/K) | supercell, mesh and strain | 25.44 − 25.39 | 0.05 |
| Volume expansion, first order (10⁻⁶/K) | the two theories | 26.62 − 25.39 | 1.23 |
| Volume expansion, quasi-harmonic over volume (10⁻⁶/K) | the two theories | 25.39 − 26.62 | −1.23 |
| Volume expansion, quasi-harmonic over volume (10⁻⁶/K) | the fit's range | 26.50 − 26.62 | −0.12 |
| Grüneisen parameter, αBV/Cv | supercell, mesh and strain | 0.97 − 0.97 | 0.00 |
| Grüneisen parameter, αBV/Cv | the two theories | 1.23 × 0.0382, which is BV/Cv in 10⁶ K | 0.05 |
| Cp (J/(K mol of atoms)) | supercell, mesh and strain | 19.06 − 19.05 | 0.01 |
| Cp (J/(K mol of atoms)) | the expansion's bar | 2 × 1.23/25.39 × 0.14, which is Cp − Cv | 0.01 |
| Vibrational entropy (J/(K mol of atoms)) | supercell, mesh and strain | 21.52 − 21.51 | 0.01 |
| Static bulk modulus (GPa) | supercell, mesh and strain | 78.41 − 78.44 | −0.03 |
| Bulk modulus, quasi-harmonic over volume (GPa) | the fit's range | 74.64 − 73.80 | 0.84 |

A value's bar is the root of the sum of the squares of its changes, and at least one in the last place that is printed.

### The polymorph's values

| At 300 K | Value | Error bar | The bar covers |
| --- | --- | --- | --- |
| Volume expansion, first order (10⁻⁶/K) | 25.4 | ±1.2 | supercell, mesh and strain; the two theories |
| Volume expansion, quasi-harmonic over volume (10⁻⁶/K) | 26.6 | ±1.2 | the two theories; the fit's range |
| Grüneisen parameter, αBV/Cv | 0.97 | ±0.05 | supercell, mesh and strain; the two theories |
| Cp (J/(K mol of atoms)) | 19.05 | ±0.01 | supercell, mesh and strain; the expansion's bar |
| Vibrational entropy (J/(K mol of atoms)) | 21.51 | ±0.01 | supercell, mesh and strain |
| Static bulk modulus (GPa) | 78.4 | ±0.1 | supercell, mesh and strain |
| Bulk modulus, quasi-harmonic over volume (GPa) | 73.8 | ±0.8 | the fit's range |
| Cp (J/(g K)) | 0.363 | ±0.001 | supercell, mesh and strain; the expansion's bar |
| Debye temperature of the hot limit, from the mean square frequency (K) | 783 | not calculated | nothing |

The linear expansion of F1-2 at 300 K, to first order and in 10⁻⁶/K, is:

| Run | Along a | Along b | Along c | Least principal value | Middle | Greatest |
| --- | --- | --- | --- | --- | --- | --- |
| Main | 5.6 | 6.1 | 12.9 | 5.4 | 5.6 | 14.3 |
| Repeated with other settings | 5.6 | 6.0 | 13.2 | 5.4 | 5.7 | 14.3 |

As a test, six supercells were drawn from the harmonic phonons' own distribution of displacements, with zero-point motion. This is the rms force that the harmonic constants miss in them, as a share of the whole, at the first of 100, 300 and 600 K where it passes 40%. The test's supercell is smaller than the phonons', and has harmonic constants of its own. A large share need not shift an element's mean frequency much.

| T (K) | All atoms of F1-2 | O | K | Sb | Au | Tl |
| --- | --- | --- | --- | --- | --- | --- |
| 600 | 25% | 24% | 33% | 24% | 25% | 45% |

No bar covers anharmonicity beyond the quasi-harmonic level or the functional's error. With the force constants interpolated between the supercell's own wave vectors, F1-2 has imaginary modes down to 0.35i THz, which are left out of any sum that meets them. At q = (−1/8, 1/8, 1/8) in the conventional cell's reciprocal axes, interpolation gives 0.35i THz, and a supercell that holds that wave vector gives 0.46 THz. So that mode is an artefact of the interpolation. False softness tends to overstate the atoms' thermal motion, and makes other values that hang on the lowest modes less sure. For Tl in F1-2 45% of the rms force isn't harmonic at 600 K, so that element's motion is rough from there. No separate long-range electric term is added to the phonons, so the splitting of longitudinal from transverse optical modes is missing at Γ and rough near it. Values above room temperature assume that the phase survives.

## Thermal conductivity of the lattice of polymorph F1-2

The phonons here are calculated in the learned interatomic potential that was used for the structure search.

Phonons carry heat in two ways. Each mode travels as a particle until it is scattered, which gives κ = Σ c·v·v·τ/V from its heat capacity c, group velocity v and lifetime τ. Where branches lie closer together than their widths, heat also passes between them like a wave. That second part, the coherence, comes from the terms of the Green–Kubo formula that join two different branches at one wave vector, each weighted by a Lorentzian of their difference in frequency with the sum of their widths. It is negligible in simple crystals, but its share grows with temperature, and it can dominate in large or soft cells. Both need the modes' widths, and so the cubic part of the energy.

### Polymorph F1-2

The structure (60 atoms in the primitive cell) is at rest in the potential, and its harmonic constants come from a supercell of 2760 atoms.

#### How anharmonic it is

Six supercells were drawn at each temperature from the harmonic phonons' own distribution of displacements, with zero-point motion and without modes under 0.3 THz. The measure is the rms of the force that the harmonic constants miss, over the rms of the whole force. The test's supercell is smaller than the phonons', and has harmonic constants of its own. Perturbation theory is taken here to be rough where that passes 0.4.

| T (K) | All atoms | O | K | Sb | Au | Tl |
| --- | --- | --- | --- | --- | --- | --- |
| 100 | 0.173 | 0.167 | 0.186 | 0.182 | 0.145 | 0.147 |
| 300 | 0.202 | 0.196 | 0.266 | 0.205 | 0.180 | 0.300 |
| 600 | 0.248 | 0.244 | 0.328 | 0.241 | 0.247 | 0.447 |

#### Third-order force constants

Each atom of the primitive cell was moved by ±0.03 Å along each axis, together with each atom within 5.50 Å of it, in a supercell of 180 atoms. That took 107,856 supercells. From the force F on a third atom, Φ = −[F(+,+) − F(+,−) − F(−,+) + F(−,−)]/(4h²), where h is the step. The constants were kept for the 72,408 ordered sets of three atoms, the first in the primitive cell, that all lie within that range of one another. They should not depend on the order of the three, and averaging over the orders changed them by 0.44%. They should also sum to zero over any one atom, since moving the whole crystal costs nothing. The cut-off breaks that rule slightly, and restoring it changed them by 0.68%.

#### Widths

A mode decays into two others, or merges with one, at a rate given by the golden rule, and its width is that rate over 2π. The sum runs over a mesh of 60 wave vectors, of which 31 are distinct, with tetrahedra for the conservation of energy. Natural isotopes add a width that doesn't depend on temperature. Widths here are full widths in THz, and a lifetime is τ = 1/(2π × width). These are the optical modes at Γ. The rule fails for a mode that is wider than its frequency, and overstates the isotopes' width in a flat branch. No separate long-range electric term is added to the phonons, so the splitting of longitudinal from transverse optical modes is missing at Γ and rough near it.

| Mode | THz | Width at 100 K | 300 K | 600 K | From isotopes | Lifetime at 300 K (ps) |
| --- | --- | --- | --- | --- | --- | --- |
| 4 | 1.07 | 0.0071 | 0.0246 | 0.0501 | 0.0000 | 6.47 |
| 5 | 1.24 | 0.0056 | 0.0221 | 0.0456 | 0.0000 | 7.20 |
| 6 | 1.38 | 0.0108 | 0.0363 | 0.0736 | 0.0000 | 4.39 |
| 7 | 1.48 | 0.0078 | 0.0280 | 0.0573 | 0.0001 | 5.67 |
| 8 | 1.57 | 0.0053 | 0.0181 | 0.0369 | 0.0001 | 8.77 |
| 9 | 1.73 | 0.0059 | 0.0203 | 0.0415 | 0.0001 | 7.80 |
| 10 | 1.84 | 0.0039 | 0.0143 | 0.0295 | 0.0000 | 11.1 |
| 11 | 1.99 | 0.0055 | 0.0199 | 0.0410 | 0.0002 | 7.94 |
| 12 | 2.02 | 0.0042 | 0.0152 | 0.0316 | 0.0000 | 10.4 |
| 13 | 2.11 | 0.0053 | 0.0193 | 0.0399 | 0.0000 | 8.24 |
| 14 | 2.17 | 0.0032 | 0.0117 | 0.0244 | 0.0000 | 13.5 |
| 15 | 2.25 | 0.0047 | 0.0159 | 0.0326 | 0.0001 | 9.95 |
| 16 | 2.50 | 0.0133 | 0.0513 | 0.1069 | 0.0002 | 3.09 |
| 17 | 2.51 | 0.0126 | 0.0470 | 0.0974 | 0.0008 | 3.34 |
| 18 | 2.63 | 0.0262 | 0.0893 | 0.1822 | 0.0002 | 1.78 |
| 19 | 2.71 | 0.0117 | 0.0429 | 0.0892 | 0.0002 | 3.69 |
| 20 | 2.77 | 0.0145 | 0.0534 | 0.1107 | 0.0001 | 2.98 |
| 21 | 2.87 | 0.0118 | 0.0434 | 0.0900 | 0.0006 | 3.62 |
| 22 | 2.97 | 0.0138 | 0.0503 | 0.1043 | 0.0004 | 3.14 |
| 23 | 3.04 | 0.0174 | 0.0589 | 0.1210 | 0.0002 | 2.69 |
| 24 | 3.17 | 0.0152 | 0.0512 | 0.1058 | 0.0002 | 3.09 |
| 25 | 3.27 | 0.0125 | 0.0496 | 0.1040 | 0.0002 | 3.19 |
| 26 | 3.40 | 0.0151 | 0.0600 | 0.1258 | 0.0004 | 2.64 |
| 27 | 3.42 | 0.0027 | 0.0147 | 0.0343 | 0.0001 | 10.8 |
| 28 | 3.44 | 0.0034 | 0.0163 | 0.0370 | 0.0001 | 9.71 |
| 29 | 3.51 | 0.0033 | 0.0171 | 0.0390 | 0.0001 | 9.26 |
| 30 | 3.54 | 0.0039 | 0.0185 | 0.0418 | 0.0003 | 8.49 |
| 31 | 3.60 | 0.0180 | 0.0644 | 0.1335 | 0.0003 | 2.46 |
| 32 | 3.72 | 0.0134 | 0.0501 | 0.1058 | 0.0011 | 3.11 |
| 33 | 3.84 | 0.0193 | 0.0744 | 0.1550 | 0.0015 | 2.10 |
| 34 | 3.88 | 0.0183 | 0.0721 | 0.1508 | 0.0015 | 2.16 |
| 35 | 3.89 | 0.0175 | 0.0697 | 0.1460 | 0.0033 | 2.18 |
| 36 | 3.92 | 0.0238 | 0.0867 | 0.1796 | 0.0011 | 1.81 |
| 37 | 3.99 | 0.0173 | 0.0717 | 0.1508 | 0.0009 | 2.19 |
| 38 | 4.03 | 0.0246 | 0.0945 | 0.1970 | 0.0005 | 1.67 |
| 39 | 4.16 | 0.0343 | 0.1110 | 0.2270 | 0.0021 | 1.41 |
| 40 | 4.21 | 0.0210 | 0.0770 | 0.1602 | 0.0011 | 2.04 |
| 41 | 4.34 | 0.0205 | 0.0798 | 0.1679 | 0.0011 | 1.97 |
| 42 | 4.55 | 0.0127 | 0.0482 | 0.1019 | 0.0009 | 3.24 |
| 43 | 4.77 | 0.0132 | 0.0557 | 0.1219 | 0.0012 | 2.80 |
| 44 | 4.86 | 0.0112 | 0.0487 | 0.1080 | 0.0014 | 3.17 |
| 45 | 4.89 | 0.0195 | 0.0731 | 0.1523 | 0.0031 | 2.09 |
| 46 | 4.95 | 0.0162 | 0.0628 | 0.1342 | 0.0037 | 2.39 |
| 47 | 4.98 | 0.0146 | 0.0580 | 0.1247 | 0.0019 | 2.66 |
| 48 | 4.98 | 0.0174 | 0.0637 | 0.1344 | 0.0020 | 2.42 |
| 49 | 5.02 | 0.0212 | 0.0733 | 0.1512 | 0.0047 | 2.04 |
| 50 | 5.09 | 0.0229 | 0.0821 | 0.1703 | 0.0055 | 1.82 |
| 51 | 5.14 | 0.0239 | 0.0842 | 0.1730 | 0.0052 | 1.78 |
| 52 | 5.15 | 0.0208 | 0.0742 | 0.1540 | 0.0040 | 2.04 |
| 53 | 5.18 | 0.0184 | 0.0662 | 0.1383 | 0.0008 | 2.38 |
| 54 | 5.43 | 0.0283 | 0.0937 | 0.1925 | 0.0016 | 1.67 |
| 55 | 5.59 | 0.0379 | 0.1186 | 0.2404 | 0.0023 | 1.32 |
| 56 | 5.89 | 0.0222 | 0.0732 | 0.1511 | 0.0021 | 2.11 |
| 57 | 5.96 | 0.0168 | 0.0578 | 0.1204 | 0.0008 | 2.71 |
| 58 | 5.99 | 0.0145 | 0.0505 | 0.1067 | 0.0003 | 3.13 |
| 59 | 6.06 | 0.0170 | 0.0574 | 0.1202 | 0.0005 | 2.75 |
| 60 | 6.08 | 0.0150 | 0.0517 | 0.1079 | 0.0004 | 3.06 |
| 61 | 6.18 | 0.0158 | 0.0529 | 0.1103 | 0.0000 | 3.00 |
| 62 | 6.20 | 0.0183 | 0.0599 | 0.1240 | 0.0001 | 2.65 |
| 63 | 6.26 | 0.0216 | 0.0712 | 0.1480 | 0.0002 | 2.23 |
| 64 | 6.32 | 0.0183 | 0.0627 | 0.1313 | 0.0009 | 2.50 |
| 65 | 6.41 | 0.0220 | 0.0723 | 0.1504 | 0.0006 | 2.18 |
| 66 | 6.48 | 0.0211 | 0.0716 | 0.1500 | 0.0008 | 2.20 |
| 67 | 6.51 | 0.0238 | 0.0774 | 0.1602 | 0.0010 | 2.03 |
| 68 | 6.64 | 0.0276 | 0.0874 | 0.1801 | 0.0009 | 1.80 |
| 69 | 6.71 | 0.0294 | 0.0914 | 0.1882 | 0.0007 | 1.73 |
| 70 | 6.80 | 0.0261 | 0.0869 | 0.1814 | 0.0005 | 1.82 |
| 71 | 6.89 | 0.0322 | 0.1038 | 0.2171 | 0.0002 | 1.53 |
| 72 | 6.95 | 0.0387 | 0.1171 | 0.2403 | 0.0006 | 1.35 |
| 73 | 7.21 | 0.0362 | 0.1181 | 0.2466 | 0.0009 | 1.34 |
| 74 | 7.30 | 0.0363 | 0.1118 | 0.2307 | 0.0012 | 1.41 |
| 75 | 7.40 | 0.0409 | 0.1362 | 0.2847 | 0.0017 | 1.15 |
| 76 | 7.54 | 0.0450 | 0.1388 | 0.2877 | 0.0005 | 1.14 |
| 77 | 7.58 | 0.0447 | 0.1340 | 0.2748 | 0.0017 | 1.17 |
| 78 | 7.66 | 0.0352 | 0.1171 | 0.2452 | 0.0021 | 1.34 |
| 79 | 7.82 | 0.0432 | 0.1411 | 0.2948 | 0.0006 | 1.12 |
| 80 | 7.92 | 0.0409 | 0.1307 | 0.2724 | 0.0012 | 1.21 |
| 81 | 8.01 | 0.0457 | 0.1481 | 0.3097 | 0.0030 | 1.05 |
| 82 | 8.13 | 0.0329 | 0.1048 | 0.2184 | 0.0012 | 1.50 |
| 83 | 8.24 | 0.0336 | 0.1184 | 0.2525 | 0.0021 | 1.32 |
| 84 | 8.34 | 0.0298 | 0.0966 | 0.2028 | 0.0012 | 1.63 |
| 85 | 8.41 | 0.0296 | 0.0917 | 0.1902 | 0.0014 | 1.71 |
| 86 | 8.48 | 0.0416 | 0.1262 | 0.2610 | 0.0007 | 1.25 |
| 87 | 8.64 | 0.0292 | 0.0908 | 0.1888 | 0.0008 | 1.74 |
| 88 | 8.83 | 0.0284 | 0.0896 | 0.1872 | 0.0007 | 1.76 |
| 89 | 9.16 | 0.0156 | 0.0644 | 0.1416 | 0.0016 | 2.41 |
| 90 | 9.21 | 0.0157 | 0.0675 | 0.1489 | 0.0014 | 2.31 |
| 91 | 9.26 | 0.0180 | 0.0809 | 0.1790 | 0.0010 | 1.94 |
| 92 | 9.29 | 0.0173 | 0.0778 | 0.1721 | 0.0008 | 2.03 |
| 93 | 9.42 | 0.0236 | 0.0959 | 0.2095 | 0.0003 | 1.66 |
| 94 | 9.44 | 0.0208 | 0.0839 | 0.1832 | 0.0003 | 1.89 |
| 95 | 9.48 | 0.0240 | 0.0914 | 0.1980 | 0.0002 | 1.74 |
| 96 | 9.51 | 0.0244 | 0.0949 | 0.2062 | 0.0001 | 1.68 |
| 97 | 9.55 | 0.0274 | 0.0999 | 0.2147 | 0.0000 | 1.59 |
| 98 | 9.60 | 0.0236 | 0.0976 | 0.2138 | 0.0001 | 1.63 |
| 99 | 9.63 | 0.0239 | 0.0989 | 0.2166 | 0.0001 | 1.61 |
| 100 | 9.70 | 0.0282 | 0.1049 | 0.2262 | 0.0002 | 1.52 |
| 101 | 9.76 | 0.0296 | 0.1119 | 0.2414 | 0.0003 | 1.42 |
| 102 | 9.82 | 0.0346 | 0.1274 | 0.2739 | 0.0004 | 1.25 |
| 103 | 9.95 | 0.0364 | 0.1231 | 0.2624 | 0.0006 | 1.29 |
| 104 | 9.99 | 0.0303 | 0.1094 | 0.2343 | 0.0006 | 1.45 |
| 105 | 11.46 | 0.0282 | 0.1015 | 0.2182 | 0.0004 | 1.56 |
| 106 | 11.57 | 0.0343 | 0.1116 | 0.2360 | 0.0011 | 1.41 |
| 107 | 11.72 | 0.0284 | 0.0996 | 0.2126 | 0.0004 | 1.59 |
| 108 | 11.91 | 0.0311 | 0.1017 | 0.2148 | 0.0001 | 1.56 |
| 109 | 14.36 | 0.0868 | 0.2423 | 0.4948 | 0.0000 | 0.657 |
| 110 | 14.48 | 0.0722 | 0.2083 | 0.4265 | 0.0005 | 0.762 |
| 111 | 14.56 | 0.0674 | 0.2025 | 0.4179 | 0.0030 | 0.775 |
| 112 | 14.66 | 0.0642 | 0.1828 | 0.3736 | 0.0012 | 0.865 |
| 113 | 14.86 | 0.0736 | 0.2070 | 0.4232 | 0.0027 | 0.759 |
| 114 | 14.98 | 0.1067 | 0.2711 | 0.5457 | 0.0030 | 0.581 |
| 115 | 15.09 | 0.0725 | 0.2072 | 0.4254 | 0.0029 | 0.758 |
| 116 | 15.15 | 0.0842 | 0.2350 | 0.4808 | 0.0004 | 0.676 |
| 117 | 15.45 | 0.0891 | 0.2150 | 0.4267 | 0.0007 | 0.738 |
| 118 | 15.53 | 0.1011 | 0.2373 | 0.4687 | 0.0012 | 0.667 |
| 119 | 15.63 | 0.0790 | 0.2080 | 0.4204 | 0.0020 | 0.758 |
| 120 | 15.66 | 0.0813 | 0.2059 | 0.4133 | 0.0021 | 0.765 |
| 121 | 16.06 | 0.0786 | 0.1995 | 0.3998 | 0.0030 | 0.786 |
| 122 | 16.16 | 0.0870 | 0.2129 | 0.4231 | 0.0042 | 0.733 |
| 123 | 16.20 | 0.0840 | 0.2035 | 0.4041 | 0.0025 | 0.773 |
| 124 | 16.29 | 0.0999 | 0.2403 | 0.4766 | 0.0048 | 0.649 |
| 125 | 16.39 | 0.0694 | 0.1728 | 0.3437 | 0.0030 | 0.905 |
| 126 | 16.41 | 0.1041 | 0.2447 | 0.4827 | 0.0035 | 0.641 |
| 127 | 16.44 | 0.1115 | 0.2486 | 0.4848 | 0.0037 | 0.631 |
| 128 | 16.52 | 0.1136 | 0.2429 | 0.4691 | 0.0026 | 0.648 |
| 129 | 16.54 | 0.0924 | 0.2272 | 0.4517 | 0.0029 | 0.691 |
| 130 | 16.57 | 0.1056 | 0.2329 | 0.4526 | 0.0065 | 0.665 |
| 131 | 16.69 | 0.1350 | 0.2984 | 0.5817 | 0.0036 | 0.527 |
| 132 | 16.77 | 0.0903 | 0.2057 | 0.4018 | 0.0052 | 0.755 |
| 133 | 16.83 | 0.0877 | 0.2073 | 0.4080 | 0.0041 | 0.753 |
| 134 | 16.86 | 0.0945 | 0.2161 | 0.4236 | 0.0029 | 0.727 |
| 135 | 16.96 | 0.0850 | 0.2028 | 0.3997 | 0.0021 | 0.777 |
| 136 | 16.99 | 0.0880 | 0.2101 | 0.4137 | 0.0051 | 0.740 |
| 137 | 17.07 | 0.0900 | 0.2099 | 0.4115 | 0.0044 | 0.743 |
| 138 | 17.11 | 0.0945 | 0.2207 | 0.4327 | 0.0041 | 0.708 |
| 139 | 17.21 | 0.0966 | 0.2268 | 0.4449 | 0.0022 | 0.695 |
| 140 | 17.30 | 0.0789 | 0.2022 | 0.4030 | 0.0053 | 0.767 |
| 141 | 17.62 | 0.0915 | 0.2225 | 0.4376 | 0.0023 | 0.708 |
| 142 | 17.72 | 0.0722 | 0.1911 | 0.3814 | 0.0021 | 0.824 |
| 143 | 17.81 | 0.0716 | 0.1894 | 0.3780 | 0.0013 | 0.834 |
| 144 | 17.85 | 0.0764 | 0.1863 | 0.3663 | 0.0024 | 0.843 |
| 145 | 17.96 | 0.0714 | 0.1781 | 0.3513 | 0.0020 | 0.884 |
| 146 | 18.00 | 0.0842 | 0.1986 | 0.3878 | 0.0026 | 0.791 |
| 147 | 18.11 | 0.0834 | 0.1997 | 0.3907 | 0.0025 | 0.787 |
| 148 | 18.13 | 0.1030 | 0.2299 | 0.4438 | 0.0019 | 0.687 |
| 149 | 18.21 | 0.0790 | 0.2010 | 0.3977 | 0.0033 | 0.779 |
| 150 | 18.84 | 0.0635 | 0.1556 | 0.3038 | 0.0065 | 0.982 |
| 151 | 18.90 | 0.0613 | 0.1493 | 0.2912 | 0.0002 | 1.06 |
| 152 | 19.68 | 0.1241 | 0.2350 | 0.4337 | 0.0057 | 0.661 |
| 153 | 19.78 | 0.1017 | 0.1918 | 0.3534 | 0.0063 | 0.804 |
| 154 | 19.83 | 0.0751 | 0.1430 | 0.2638 | 0.0126 | 1.02 |
| 155 | 19.85 | 0.0901 | 0.1711 | 0.3157 | 0.0131 | 0.864 |
| 156 | 19.91 | 0.1110 | 0.2103 | 0.3876 | 0.0224 | 0.684 |
| 157 | 19.93 | 0.0914 | 0.1743 | 0.3216 | 0.0035 | 0.895 |
| 158 | 19.97 | 0.1184 | 0.2231 | 0.4105 | 0.0191 | 0.657 |
| 159 | 20.02 | 0.1205 | 0.2205 | 0.4034 | 0.0227 | 0.654 |
| 160 | 20.05 | 0.1033 | 0.1953 | 0.3598 | 0.0106 | 0.773 |
| 161 | 20.11 | 0.1074 | 0.1990 | 0.3648 | 0.0095 | 0.763 |
| 162 | 20.18 | 0.1099 | 0.1998 | 0.3649 | 0.0172 | 0.733 |
| 163 | 20.26 | 0.1099 | 0.2032 | 0.3722 | 0.0127 | 0.737 |
| 164 | 20.31 | 0.0993 | 0.1846 | 0.3385 | 0.0111 | 0.813 |
| 165 | 20.34 | 0.1024 | 0.1916 | 0.3516 | 0.0202 | 0.752 |
| 166 | 20.37 | 0.0924 | 0.1751 | 0.3223 | 0.0216 | 0.809 |
| 167 | 20.39 | 0.1119 | 0.2104 | 0.3866 | 0.0142 | 0.709 |
| 168 | 20.49 | 0.1006 | 0.1877 | 0.3444 | 0.0146 | 0.787 |
| 169 | 20.56 | 0.1066 | 0.2004 | 0.3681 | 0.0111 | 0.752 |
| 170 | 20.59 | 0.1019 | 0.1914 | 0.3516 | 0.0075 | 0.800 |
| 171 | 20.64 | 0.0881 | 0.1660 | 0.3050 | 0.0080 | 0.915 |
| 172 | 20.68 | 0.1024 | 0.1916 | 0.3514 | 0.0116 | 0.783 |
| 173 | 20.74 | 0.1075 | 0.2040 | 0.3751 | 0.0128 | 0.734 |
| 174 | 20.79 | 0.0930 | 0.1779 | 0.3278 | 0.0139 | 0.830 |
| 175 | 20.83 | 0.0948 | 0.1799 | 0.3307 | 0.0122 | 0.829 |
| 176 | 21.00 | 0.0973 | 0.1865 | 0.3435 | 0.0832 | 0.590 |
| 177 | 21.56 | 0.1419 | 0.2464 | 0.4437 | the rule fails | none |
| 178 | 21.89 | 0.1400 | 0.2369 | 0.4236 | 0.0405 | 0.574 |
| 179 | 22.17 | 0.1079 | 0.1825 | 0.3260 | 0.0330 | 0.739 |
| 180 | 22.34 | 0.1184 | 0.1994 | 0.3556 | 0.0169 | 0.736 |

Over the whole mesh at 300 K, with the branches numbered by frequency and the means weighted by heat capacity:

| Branch | Mean THz | Heat capacity (kJ/(m³ K)) | Mean speed (km/s) | Mean width (THz) | Particle conductivity (mW/(m K)) |
| --- | --- | --- | --- | --- | --- |
| 1 | 0.99 | 14.8 | 1.411 | 0.0137 | 405.2 |
| 2 | 1.12 | 14.8 | 1.218 | 0.0156 | 323.9 |
| 3 | 1.26 | 14.7 | 0.689 | 0.0191 | 30.6 |
| 4 | 1.37 | 15.0 | 0.696 | 0.0189 | 42.3 |
| 5 | 1.46 | 15.0 | 0.545 | 0.0194 | 25.0 |
| 6 | 1.55 | 15.0 | 0.438 | 0.0181 | 11.9 |
| 7 | 1.63 | 15.0 | 0.415 | 0.0166 | 14.2 |
| 8 | 1.70 | 15.0 | 0.469 | 0.0150 | 14.8 |
| 9 | 1.80 | 14.9 | 0.534 | 0.0154 | 29.9 |
| 10 | 1.89 | 14.9 | 0.511 | 0.0157 | 21.2 |
| 11 | 1.98 | 14.9 | 0.592 | 0.0179 | 26.0 |
| 12 | 2.05 | 14.9 | 0.515 | 0.0171 | 16.9 |
| 13 | 2.13 | 14.9 | 0.543 | 0.0167 | 19.4 |
| 14 | 2.19 | 14.9 | 0.618 | 0.0191 | 26.5 |
| 15 | 2.27 | 14.9 | 0.555 | 0.0221 | 19.9 |
| 16 | 2.35 | 14.9 | 0.530 | 0.0290 | 10.5 |
| 17 | 2.44 | 14.9 | 0.446 | 0.0358 | 8.8 |
| 18 | 2.50 | 14.8 | 0.520 | 0.0392 | 8.2 |
| 19 | 2.56 | 14.8 | 0.523 | 0.0415 | 6.9 |
| 20 | 2.64 | 14.8 | 0.554 | 0.0453 | 8.8 |
| 21 | 2.72 | 14.8 | 0.557 | 0.0445 | 10.5 |
| 22 | 2.82 | 14.8 | 0.478 | 0.0393 | 7.0 |
| 23 | 2.92 | 14.8 | 0.587 | 0.0424 | 10.6 |
| 24 | 3.03 | 14.8 | 0.983 | 0.0432 | 28.8 |
| 25 | 3.12 | 14.7 | 1.029 | 0.0471 | 33.3 |
| 26 | 3.20 | 14.7 | 0.908 | 0.0478 | 18.8 |
| 27 | 3.27 | 14.7 | 0.778 | 0.0493 | 14.4 |
| 28 | 3.35 | 14.7 | 0.788 | 0.0484 | 17.9 |
| 29 | 3.45 | 14.7 | 0.518 | 0.0527 | 5.0 |
| 30 | 3.54 | 14.7 | 0.415 | 0.0578 | 3.0 |
| 31 | 3.64 | 14.6 | 0.481 | 0.0627 | 4.0 |
| 32 | 3.71 | 14.6 | 0.297 | 0.0688 | 1.4 |
| 33 | 3.77 | 14.6 | 0.359 | 0.0735 | 2.4 |
| 34 | 3.84 | 14.6 | 0.515 | 0.0695 | 5.9 |
| 35 | 3.90 | 14.6 | 0.428 | 0.0779 | 2.5 |
| 36 | 3.97 | 14.6 | 0.484 | 0.0745 | 3.6 |
| 37 | 4.08 | 14.5 | 0.580 | 0.0858 | 6.6 |
| 38 | 4.16 | 14.5 | 0.474 | 0.0731 | 4.0 |
| 39 | 4.25 | 14.5 | 0.478 | 0.0691 | 4.1 |
| 40 | 4.31 | 14.5 | 0.611 | 0.0631 | 6.7 |
| 41 | 4.43 | 14.4 | 0.431 | 0.0627 | 3.6 |
| 42 | 4.51 | 14.4 | 0.692 | 0.0589 | 11.7 |
| 43 | 4.63 | 14.4 | 0.476 | 0.0599 | 3.7 |
| 44 | 4.72 | 14.4 | 0.474 | 0.0617 | 4.4 |
| 45 | 4.79 | 14.3 | 0.384 | 0.0669 | 2.2 |
| 46 | 4.85 | 14.3 | 0.437 | 0.0677 | 2.6 |
| 47 | 4.90 | 14.3 | 0.382 | 0.0703 | 2.1 |
| 48 | 4.96 | 14.3 | 0.317 | 0.0714 | 1.5 |
| 49 | 5.02 | 14.3 | 0.310 | 0.0784 | 1.1 |
| 50 | 5.08 | 14.2 | 0.332 | 0.0720 | 1.5 |
| 51 | 5.15 | 14.2 | 0.274 | 0.0735 | 1.0 |
| 52 | 5.20 | 14.2 | 0.261 | 0.0769 | 1.1 |
| 53 | 5.26 | 14.2 | 0.234 | 0.0734 | 0.8 |
| 54 | 5.35 | 14.2 | 0.487 | 0.0750 | 4.7 |
| 55 | 5.45 | 14.1 | 0.585 | 0.0820 | 4.7 |
| 56 | 5.54 | 14.1 | 0.905 | 0.0699 | 12.5 |
| 57 | 5.67 | 14.1 | 0.698 | 0.0831 | 7.3 |
| 58 | 5.78 | 14.0 | 0.904 | 0.0707 | 15.4 |
| 59 | 5.92 | 14.0 | 0.625 | 0.0799 | 7.4 |
| 60 | 6.10 | 13.9 | 0.395 | 0.0905 | 1.8 |
| 61 | 6.29 | 13.8 | 0.179 | 0.0649 | 0.6 |
| 62 | 6.35 | 13.8 | 0.231 | 0.0668 | 0.7 |
| 63 | 6.41 | 13.8 | 0.277 | 0.0649 | 1.3 |
| 64 | 6.48 | 13.8 | 0.325 | 0.0643 | 1.8 |
| 65 | 6.54 | 13.7 | 0.227 | 0.0674 | 0.7 |
| 66 | 6.62 | 13.7 | 0.314 | 0.0671 | 1.8 |
| 67 | 6.68 | 13.7 | 0.306 | 0.0699 | 1.3 |
| 68 | 6.77 | 13.7 | 0.388 | 0.0669 | 2.0 |
| 69 | 6.94 | 13.6 | 0.452 | 0.0756 | 2.8 |
| 70 | 7.02 | 13.6 | 0.572 | 0.0804 | 4.5 |
| 71 | 7.10 | 13.5 | 0.628 | 0.0859 | 5.4 |
| 72 | 7.19 | 13.5 | 0.660 | 0.0908 | 4.6 |
| 73 | 7.29 | 13.4 | 0.572 | 0.0861 | 4.2 |
| 74 | 7.37 | 13.4 | 0.572 | 0.0939 | 4.6 |
| 75 | 7.47 | 13.4 | 0.552 | 0.1059 | 3.6 |
| 76 | 7.55 | 13.3 | 0.497 | 0.1094 | 3.2 |
| 77 | 7.64 | 13.3 | 0.467 | 0.1109 | 2.3 |
| 78 | 7.72 | 13.3 | 0.650 | 0.1078 | 5.5 |
| 79 | 7.81 | 13.2 | 0.613 | 0.1158 | 4.4 |
| 80 | 7.94 | 13.2 | 0.289 | 0.1292 | 0.8 |
| 81 | 8.01 | 13.1 | 0.393 | 0.1286 | 1.7 |
| 82 | 8.11 | 13.1 | 0.161 | 0.1450 | 0.2 |
| 83 | 8.20 | 13.1 | 0.267 | 0.1644 | 0.4 |
| 84 | 8.24 | 13.0 | 0.261 | 0.1671 | 0.4 |
| 85 | 8.29 | 13.0 | 0.397 | 0.1594 | 1.2 |
| 86 | 8.35 | 13.0 | 0.342 | 0.1661 | 0.7 |
| 87 | 8.43 | 13.0 | 0.652 | 0.1440 | 2.9 |
| 88 | 8.56 | 12.9 | 0.823 | 0.1385 | 3.9 |
| 89 | 8.67 | 12.8 | 1.315 | 0.1228 | 13.2 |
| 90 | 8.72 | 12.8 | 1.291 | 0.1140 | 15.1 |
| 91 | 8.81 | 12.8 | 1.303 | 0.1189 | 12.3 |
| 92 | 8.88 | 12.8 | 1.108 | 0.1154 | 10.5 |
| 93 | 9.06 | 12.7 | 0.837 | 0.0992 | 6.6 |
| 94 | 9.12 | 12.6 | 0.892 | 0.0906 | 8.4 |
| 95 | 9.19 | 12.6 | 0.793 | 0.0866 | 6.7 |
| 96 | 9.26 | 12.6 | 1.028 | 0.0839 | 12.1 |
| 97 | 9.89 | 12.3 | 0.940 | 0.1011 | 6.7 |
| 98 | 10.00 | 12.2 | 0.737 | 0.1021 | 4.3 |
| 99 | 10.10 | 12.2 | 0.902 | 0.0995 | 6.3 |
| 100 | 10.18 | 12.1 | 0.909 | 0.0977 | 6.5 |
| 101 | 10.34 | 12.0 | 1.022 | 0.0920 | 9.4 |
| 102 | 10.42 | 12.0 | 1.111 | 0.0897 | 10.8 |
| 103 | 10.73 | 11.8 | 1.604 | 0.0893 | 23.3 |
| 104 | 10.94 | 11.7 | 1.090 | 0.0879 | 16.4 |
| 105 | 11.31 | 11.5 | 0.465 | 0.0997 | 1.7 |
| 106 | 11.42 | 11.5 | 0.471 | 0.1062 | 1.6 |
| 107 | 11.59 | 11.4 | 0.383 | 0.0974 | 1.1 |
| 108 | 11.76 | 11.3 | 0.466 | 0.1053 | 1.5 |
| 109 | 14.53 | 9.8 | 0.368 | 0.2313 | 0.4 |
| 110 | 14.67 | 9.7 | 0.399 | 0.2290 | 0.5 |
| 111 | 14.76 | 9.6 | 0.582 | 0.2197 | 1.0 |
| 112 | 14.84 | 9.6 | 0.491 | 0.2178 | 0.7 |
| 113 | 14.98 | 9.5 | 0.251 | 0.2266 | 0.2 |
| 114 | 15.05 | 9.5 | 0.239 | 0.2382 | 0.2 |
| 115 | 15.33 | 9.3 | 0.690 | 0.2196 | 1.3 |
| 116 | 15.42 | 9.3 | 0.780 | 0.2258 | 1.7 |
| 117 | 15.62 | 9.2 | 0.393 | 0.2178 | 0.4 |
| 118 | 15.71 | 9.1 | 0.402 | 0.2150 | 0.4 |
| 119 | 15.80 | 9.1 | 0.447 | 0.2032 | 0.6 |
| 120 | 15.90 | 9.0 | 0.381 | 0.1994 | 0.5 |
| 121 | 15.98 | 9.0 | 0.260 | 0.2079 | 0.2 |
| 122 | 16.04 | 8.9 | 0.334 | 0.2030 | 0.4 |
| 123 | 16.12 | 8.9 | 0.365 | 0.2036 | 0.4 |
| 124 | 16.18 | 8.9 | 0.381 | 0.2056 | 0.5 |
| 125 | 16.25 | 8.8 | 0.261 | 0.2261 | 0.2 |
| 126 | 16.31 | 8.8 | 0.333 | 0.2330 | 0.3 |
| 127 | 16.36 | 8.8 | 0.311 | 0.2412 | 0.2 |
| 128 | 16.43 | 8.7 | 0.302 | 0.2413 | 0.2 |
| 129 | 16.50 | 8.7 | 0.243 | 0.2405 | 0.1 |
| 130 | 16.58 | 8.6 | 0.247 | 0.2419 | 0.2 |
| 131 | 16.65 | 8.6 | 0.342 | 0.2451 | 0.3 |
| 132 | 16.73 | 8.6 | 0.311 | 0.2339 | 0.2 |
| 133 | 16.79 | 8.5 | 0.243 | 0.2217 | 0.2 |
| 134 | 16.87 | 8.5 | 0.291 | 0.2136 | 0.2 |
| 135 | 16.98 | 8.4 | 0.260 | 0.2078 | 0.2 |
| 136 | 17.06 | 8.4 | 0.219 | 0.2103 | 0.1 |
| 137 | 17.12 | 8.3 | 0.237 | 0.2056 | 0.2 |
| 138 | 17.24 | 8.3 | 0.293 | 0.2195 | 0.2 |
| 139 | 17.38 | 8.2 | 0.618 | 0.2243 | 1.0 |
| 140 | 17.53 | 8.1 | 0.346 | 0.2149 | 0.3 |
| 141 | 17.68 | 8.0 | 0.388 | 0.2281 | 0.4 |
| 142 | 17.87 | 7.9 | 0.710 | 0.2120 | 1.3 |
| 143 | 18.00 | 7.9 | 0.692 | 0.2156 | 1.0 |
| 144 | 18.12 | 7.8 | 0.619 | 0.2025 | 0.9 |
| 145 | 18.22 | 7.7 | 0.698 | 0.1973 | 1.2 |
| 146 | 18.33 | 7.7 | 0.709 | 0.1869 | 1.3 |
| 147 | 18.41 | 7.6 | 0.655 | 0.1790 | 1.2 |
| 148 | 18.49 | 7.6 | 0.690 | 0.1780 | 1.3 |
| 149 | 18.73 | 7.5 | 0.303 | 0.1695 | 0.3 |
| 150 | 18.83 | 7.4 | 0.408 | 0.1687 | 0.6 |
| 151 | 19.32 | 7.2 | 1.248 | 0.1993 | 4.4 |
| 152 | 19.53 | 7.1 | 0.792 | 0.2016 | 1.5 |
| 153 | 19.66 | 7.0 | 0.530 | 0.1942 | 0.6 |
| 154 | 19.76 | 6.9 | 0.297 | 0.1995 | 0.2 |
| 155 | 19.85 | 6.9 | 0.180 | 0.2114 | 0.1 |
| 156 | 19.90 | 6.9 | 0.178 | 0.2128 | 0.1 |
| 157 | 19.95 | 6.9 | 0.134 | 0.2237 | 0.0 |
| 158 | 19.99 | 6.8 | 0.145 | 0.2318 | 0.0 |
| 159 | 20.03 | 6.8 | 0.156 | 0.2316 | 0.1 |
| 160 | 20.09 | 6.8 | 0.213 | 0.2233 | 0.1 |
| 161 | 20.14 | 6.8 | 0.190 | 0.2200 | 0.1 |
| 162 | 20.18 | 6.7 | 0.226 | 0.2182 | 0.1 |
| 163 | 20.24 | 6.7 | 0.151 | 0.2166 | 0.0 |
| 164 | 20.29 | 6.7 | 0.152 | 0.2178 | 0.1 |
| 165 | 20.33 | 6.7 | 0.197 | 0.2156 | 0.1 |
| 166 | 20.38 | 6.6 | 0.214 | 0.2246 | 0.1 |
| 167 | 20.42 | 6.6 | 0.209 | 0.2281 | 0.1 |
| 168 | 20.48 | 6.6 | 0.404 | 0.2146 | 0.7 |
| 169 | 20.55 | 6.6 | 0.393 | 0.2101 | 0.6 |
| 170 | 20.61 | 6.5 | 0.333 | 0.2017 | 0.3 |
| 171 | 20.67 | 6.5 | 0.235 | 0.1948 | 0.1 |
| 172 | 20.73 | 6.5 | 0.334 | 0.2070 | 0.4 |
| 173 | 20.80 | 6.4 | 0.254 | 0.2158 | 0.1 |
| 174 | 20.86 | 6.4 | 0.252 | 0.2149 | 0.2 |
| 175 | 20.90 | 6.4 | 0.355 | 0.2171 | 0.3 |
| 176 | 21.01 | 6.3 | 0.324 | 0.2557 | 0.4 |
| 177 | 21.56 | 6.1 | 0.051 | the rule fails | 0.0 |
| 178 | 21.92 | 5.9 | 0.124 | 0.3968 | 0.0 |
| 179 | 22.21 | 5.8 | 0.179 | 0.2867 | 0.0 |
| 180 | 22.29 | 5.7 | 0.485 | 0.2671 | 0.8 |

The heat capacity comes to 2.05 MJ/(m³ K), and the last column to 1.63 W/(m K). The mean mode moves at 0.53 km/s and has a width of 0.11 THz, against a mean spacing between branches of 22.55/180 = 0.13 THz. Weighted by the particle conductivity, the median speed is 1.87 km/s, the median lifetime 11 ps and the median mean free path 15 nm.

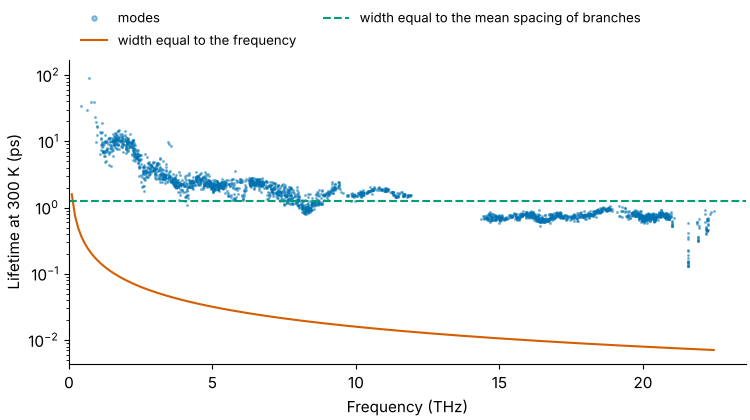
The lifetimes at 300 K of 2,500 modes of F1-2, picked at random from the mesh's distinct wave vectors. Modes below the dashed line overlap their neighbours, as do some above it where branches crowd. Below the solid line a mode would hardly oscillate, and none of those drawn lies there. The short lifetimes in flat branches from 21.6 THz up are probably artefacts of the rule for isotopes, which fails there.

#### The conductivity

Conductivities are in W/(m K). x, y and z are the Cartesian axes in which the conventional cell's unit vectors are a = (−1.000, 0.000, 0.000), b = (0.498, −0.867, 0.000), c = (0.140, 0.200, 0.970).

| T (K) | xx | yy | zz | yz | xz | xy | Mean as particles | Mean between branches | Mean in total | Width ÷ frequency, capped at 100%, mean by heat capacity |
| --- | --- | --- | --- | --- | --- | --- | --- | --- | --- | --- |
| 50 | 10.216 | 13.800 | 12.359 | 1.262 | −1.968 | 0.736 | 12.100 | 0.025 | 12.125 | 0.1% |
| 100 | 4.814 | 6.197 | 4.138 | 0.386 | −0.580 | 0.174 | 4.936 | 0.114 | 5.050 | 0.4% |
| 150 | 3.468 | 4.361 | 2.532 | 0.228 | −0.335 | 0.078 | 3.245 | 0.209 | 3.454 | 0.6% |
| 200 | 2.825 | 3.482 | 1.881 | 0.164 | −0.237 | 0.047 | 2.436 | 0.293 | 2.730 | 0.8% |
| 300 | 2.195 | 2.616 | 1.323 | 0.108 | −0.151 | 0.027 | 1.628 | 0.416 | 2.045 | 1.3% |
| 400 | 1.882 | 2.187 | 1.074 | 0.083 | −0.111 | 0.020 | 1.223 | 0.491 | 1.714 | 1.7% |
| 500 | 1.692 | 1.928 | 0.933 | 0.068 | −0.088 | 0.016 | 0.980 | 0.538 | 1.518 | 2.1% |
| 600 | 1.562 | 1.753 | 0.842 | 0.058 | −0.073 | 0.015 | 0.817 | 0.569 | 1.386 | 2.6% |
| 750 | 1.428 | 1.576 | 0.755 | 0.049 | −0.058 | 0.013 | 0.654 | 0.599 | 1.253 | 3.2% |
| 900 | 1.335 | 1.455 | 0.699 | 0.042 | −0.048 | 0.012 | 0.546 | 0.618 | 1.163 | 3.9% |

At 300 K the principal values are 1.29, 2.22 and 2.63, and the terms between branches give 20% of the mean. From 300 to 600 K the mean goes as T to the power −0.56, where particles with a classical heat capacity would give −1. The value at 50 K hangs on few modes, and is the least sure.

With the heat capacity C, the mean conductivity gives the diffusivity κ/C, which sets how fast a change of temperature spreads, and the effusivity √(κC), which sets how much heat a surface takes up.

| T (K) | κ (W/(m K)) | C (MJ/(m³ K)) | Diffusivity (mm²/s) | Effusivity (W √s/(m² K)) |
| --- | --- | --- | --- | --- |
| 100 | 5.05 | 0.941 | 5.37 | 2180 |
| 300 | 2.04 | 2.05 | 0.996 | 2050 |
| 600 | 1.39 | 2.50 | 0.555 | 1860 |

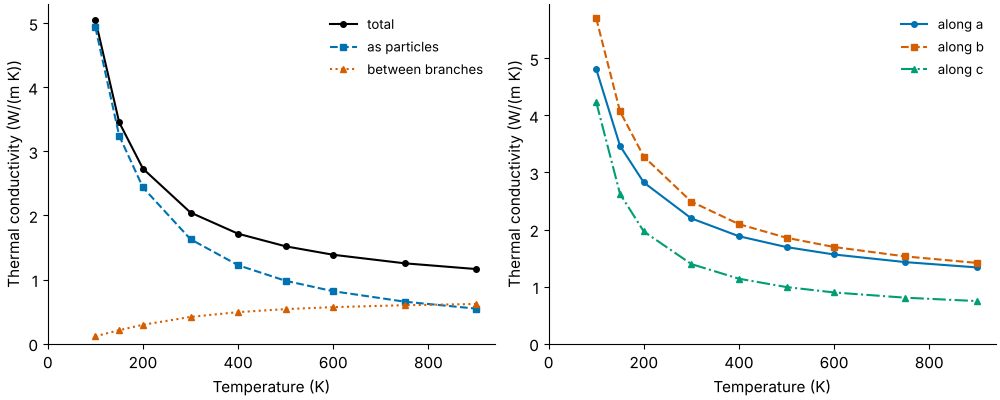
The lattice's thermal conductivity of F1-2, from the first run (on a mesh, with Lorentzian lines), as the mean over directions with its two parts (left), and in total along the conventional cell's axes (right).

#### Which phonons carry it

| Frequency (THz) | Particle conductivity at 300 K (mW/(m K)) |
| --- | --- |
| 0.00 to 1.12 | 712.9 |
| 1.12 to 2.25 | 298.6 |
| 2.25 to 3.37 | 193.2 |
| 3.37 to 4.49 | 67.0 |
| 4.49 to 5.62 | 46.7 |
| 5.62 to 6.74 | 42.7 |
| 6.74 to 7.86 | 44.5 |
| 7.86 to 8.99 | 64.9 |
| 8.99 to 10.11 | 47.2 |
| 10.11 to 11.23 | 70.6 |
| 11.23 to 12.36 | 5.6 |
| 12.36 to 13.48 | 0.0 |
| 13.48 to 14.60 | 0.4 |
| 14.60 to 15.73 | 6.1 |
| 15.73 to 16.85 | 4.6 |
| 16.85 to 17.98 | 4.0 |
| 17.98 to 19.10 | 7.7 |
| 19.10 to 20.22 | 7.2 |
| 20.22 to 21.35 | 3.5 |
| 21.35 to 22.47 | 0.8 |

| Mean free path up to (nm) | Share of the particle conductivity |
| --- | --- |
| 0.24 | 0.2% |
| 0.48 | 1.0% |
| 0.96 | 3.7% |
| 1.9 | 10.6% |
| 3.9 | 25.7% |
| 7.7 | 40.2% |
| 15 | 50.3% |
| 31 | 58.7% |
| 62 | 66.0% |
| 124 | 87.4% |

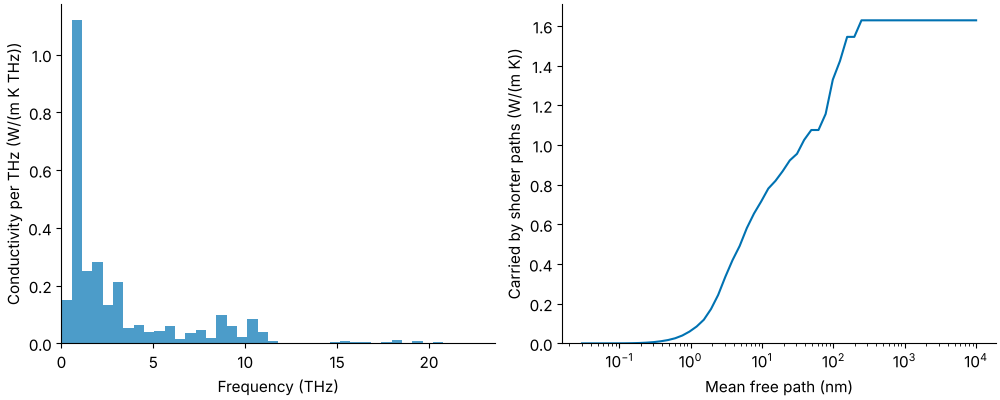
Which phonons of F1-2 carry the particle part of the conductivity at 300 K, by frequency (left) and accumulated over mean free path (right). Half of it comes from under 1.4 THz, and half from paths shorter than 15 nm.

Walls a distance L apart add a rate of about v/L to each mode. This is the mean conductivity with them, taking the terms between branches as unchanged, beside that of an isotopically pure crystal.

| T (K) | Large crystal | L = 10 nm | L = 30 nm | L = 100 nm | L = 1,000 nm | No isotopes |
| --- | --- | --- | --- | --- | --- | --- |
| 100 | 5.05 | 0.988 | 1.67 | 2.58 | 4.28 | 5.11 |
| 300 | 2.04 | 1.11 | 1.38 | 1.66 | 1.97 | 2.05 |
| 600 | 1.39 | 1.02 | 1.15 | 1.27 | 1.37 | 1.39 |

#### Convergence

At 300 K, as means over directions in W/(m K):

| Run | Wave vectors | Range of the constants (Å) | As particles | Between branches | Total |
| --- | --- | --- | --- | --- | --- |
| Main | 60 | 5.50 | 1.628 | 0.416 | 2.045 |
| Coarser mesh | 24 | 5.50 | 1.139 | 0.429 | 1.569 |
| Coarser mesh and shorter range | 24 | 4.51 | 1.118 | 0.432 | 1.550 |

The runs' differences give an error bar on the mean at 300 K. Where the finer mesh gives more, what a mesh misses is taken to go as its spacing.

| Source | Arithmetic | Change (W/(m K)) |
| --- | --- | --- |
| Mesh, carried on to an endless one | (2.045 − 1.569)/(∛(60/24) − 1) | 1.333 |
| Range of the constants | 1.550 − 1.569 | −0.019 |

The root of the sum of their squares is 1.333 W/(m K).

A finite mesh misses the longest sound waves, and relaxation times treat collisions that keep the crystal momentum as if they resisted the flow. Both tend to make the value too low, and leaving out four-phonon scattering and defects makes it too high.

### The polymorph's values

At 300 K the mean is 2.0 ± 1.3 W/(m K). That bar is the mean's alone, and covers the mesh and the range of the third-order constants, but those constants weren't tested against DFT for F1-2. It doesn't cover the harmonic supercell's size, four-phonon scattering, the shift of frequencies with temperature or defects, which may matter more.

At 300 K F1-2 conducts 2.19, 2.49 and 1.39 W/(m K) along its conventional axes a, b and c. Half of its particle part comes from mean free paths under 15 nm, and grains of 30 nm would bring the mean down to 1.38 W/(m K).

In F1-2 a coarser mesh changes the value at 300 K by −23%, so it isn't converged to better than that. With the force constants interpolated between the supercell's own wave vectors, F1-2 has imaginary modes down to 0.35i THz, which are left out of any sum that meets them. At q = (−1/8, 1/8, 1/8) in the conventional cell's reciprocal axes, interpolation gives 0.35i THz, and a supercell that holds that wave vector gives 0.46 THz. So that mode is an artefact of the interpolation. False softness tends to overstate the atoms' thermal motion, and makes other values that hang on the lowest modes less sure. For Tl in F1-2 45% of the rms force isn't harmonic at 600 K, so that element's motion is rough from there. No separate long-range electric term is added to the phonons, so the splitting of longitudinal from transverse optical modes is missing at Γ and rough near it. The values are for a perfect crystal, and assume that the phase survives at each temperature.

The mesh misses the longest sound waves, which its part of the bar doesn't cover. In other structures that left the conductivity too low as a rule, most of all when cold.



## Inelastic neutron scattering of polymorph F1-2

The phonons here are calculated in the learned interatomic potential that was used for the structure search.

A neutron that creates a phonon loses that phonon's energy, so the scattering at each momentum transfer Q maps the spectrum. For one mode of angular frequency ω and eigenvector e, the strength is |Σ b·exp(−Q·U·Q/2)·(Q·e)/√m|²·(n + 1)·ħ/(2ω). Σ runs over the primitive cell's N atoms, b is the natural element's coherent scattering length in pymatgen's table, U the atom's mean square displacement, m its mass and n the mode's occupation. The dynamical matrix is taken at Q with the atoms' positions in its phases, so e already holds the phase factor through which the atoms interfere. S(Q, E) is the sum of the strengths in an energy bin, averaged over the directions of Q, and divided by N and by the bin's width. Modes under 0.1 THz are left out.

### Polymorph F1-2

The phonons are the learned potential's, from a supercell of 2760 atoms. In each of 40 shells of Q, 0.25 1/Å thick, 100 vectors were drawn at random. The table gives S(Q, E) in thousandths of fm² per meV and atom, averaged over ranges of Q in 1/Å. Empty rows are skipped. Below the optical modes the scattering comes from few of the vectors, and is the least sure. Warming fills the low modes, but its thermal factor also weakens every one-phonon line, so the warm spectrum can lie under the cold one at high energies.

| Energy (meV) | 20 K, Q 0 to 2 | 20 K, Q 2 to 4 | 20 K, Q 4 to 6 | 20 K, Q 6 to 8 | 20 K, Q 8 to 10 | 300 K, Q 2 to 10 |
| --- | --- | --- | --- | --- | --- | --- |
| 0.0 to 2.4 | 0.3 | 6.8 | 8.1 | 21.5 | 21.9 | 126.3 |
| 2.4 to 4.8 | 0.7 | 7.0 | 23.7 | 38.6 | 64.7 | 146.5 |
| 4.8 to 7.3 | 2.3 | 23.3 | 59.1 | 114.8 | 167.9 | 270.7 |
| 7.3 to 9.7 | 1.6 | 20.1 | 48.7 | 97.4 | 138.3 | 188.7 |
| 9.7 to 12.1 | 1.5 | 17.6 | 39.7 | 79.8 | 114.3 | 130.1 |
| 12.1 to 14.5 | 0.9 | 11.9 | 28.7 | 55.8 | 81.0 | 79.3 |
| 14.5 to 17.0 | 0.8 | 11.4 | 27.8 | 54.4 | 73.9 | 64.1 |
| 17.0 to 19.4 | 0.7 | 8.4 | 20.1 | 40.1 | 54.7 | 43.4 |
| 19.4 to 21.8 | 1.2 | 12.0 | 28.5 | 54.1 | 78.4 | 55.3 |
| 21.8 to 24.2 | 0.8 | 7.0 | 16.6 | 31.5 | 45.1 | 30.4 |
| 24.2 to 26.7 | 1.1 | 10.5 | 28.4 | 51.4 | 73.5 | 46.5 |
| 26.7 to 29.1 | 1.9 | 17.1 | 43.8 | 76.9 | 111.7 | 68.5 |
| 29.1 to 31.5 | 1.7 | 15.1 | 39.2 | 67.2 | 98.6 | 58.1 |
| 31.5 to 33.9 | 1.6 | 13.8 | 35.2 | 68.0 | 91.7 | 53.0 |
| 33.9 to 36.4 | 1.9 | 12.7 | 33.2 | 62.5 | 86.4 | 48.2 |
| 36.4 to 38.8 | 0.9 | 6.7 | 15.8 | 30.5 | 45.0 | 23.6 |
| 38.8 to 41.2 | 0.3 | 2.7 | 7.0 | 12.0 | 19.4 | 9.4 |
| 41.2 to 43.6 | 0.8 | 6.4 | 17.1 | 30.7 | 43.2 | 22.1 |
| 43.6 to 46.1 | 0.6 | 3.4 | 8.0 | 15.6 | 22.5 | 10.8 |
| 46.1 to 48.5 | 1.1 | 6.1 | 13.3 | 24.5 | 38.6 | 17.8 |
| 48.5 to 50.9 | 0.2 | 1.0 | 2.2 | 4.2 | 7.0 | 3.0 |
| 58.2 to 60.6 | 0.1 | 2.4 | 6.4 | 10.8 | 15.0 | 7.5 |
| 60.6 to 63.0 | 0.4 | 6.8 | 18.7 | 33.4 | 48.1 | 23.0 |
| 63.0 to 65.5 | 0.4 | 5.6 | 15.7 | 28.1 | 39.9 | 19.1 |
| 65.5 to 67.9 | 0.9 | 11.0 | 27.9 | 49.2 | 75.6 | 34.6 |
| 67.9 to 70.3 | 0.9 | 9.5 | 24.2 | 43.5 | 66.9 | 30.3 |
| 70.3 to 72.7 | 0.7 | 5.9 | 16.2 | 26.4 | 43.1 | 19.1 |
| 72.7 to 75.2 | 0.7 | 5.0 | 12.3 | 21.8 | 34.5 | 15.2 |
| 75.2 to 77.6 | 1.0 | 5.6 | 14.5 | 24.2 | 37.2 | 16.8 |
| 77.6 to 80.0 | 0.5 | 2.0 | 5.4 | 8.7 | 16.1 | 6.6 |
| 80.0 to 82.4 | 1.2 | 5.6 | 14.3 | 27.2 | 41.8 | 18.0 |
| 82.4 to 84.9 | 3.1 | 12.0 | 33.0 | 60.4 | 95.4 | 40.6 |
| 84.9 to 87.3 | 2.2 | 7.6 | 20.8 | 36.1 | 57.5 | 24.8 |
| 87.3 to 89.7 | 0.2 | 1.0 | 2.6 | 5.7 | 7.9 | 3.5 |
| 89.7 to 92.1 | 0.6 | 2.4 | 6.5 | 12.0 | 18.3 | 7.9 |
| 92.1 to 94.6 | 0.1 | 0.4 | 1.1 | 2.3 | 3.5 | 1.5 |

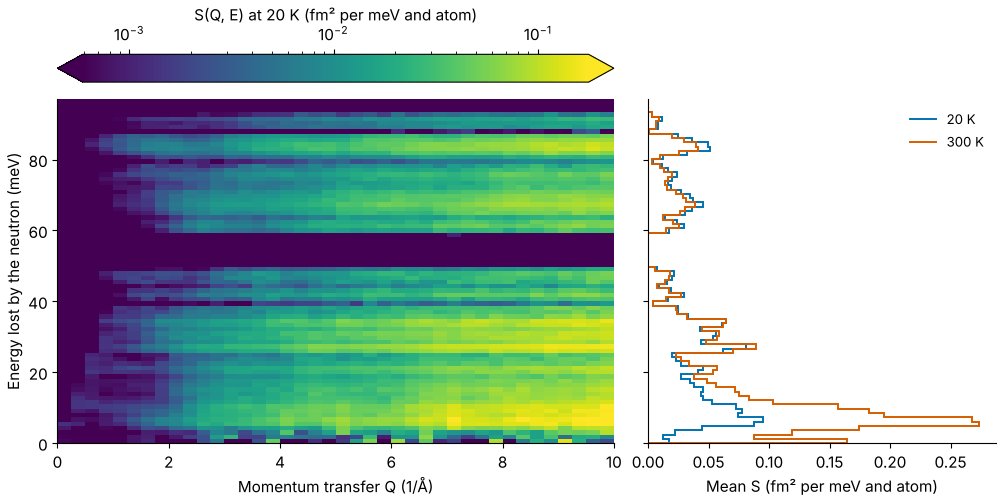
The coherent one-phonon scattering by a powder of F1-2 at 20 K (left, on a logarithmic scale), and its mean over Q from 2 to 10 1/Å at two temperatures (right). The speckle comes from sampling 100 vectors in each shell of Q.

These are the peaks of the mean spectrum at 20 K. A peak is a bin, 1.21 meV wide, that stands over three combined standard errors above the dip between it and any higher one. The search starts after the first bin that lies wholly above 0.1 THz, and at most the ten highest are listed.

| Energy (meV) | THz | S (fm² per meV and atom) | Standard error of S over ten batches of directions |
| --- | --- | --- | --- |
| 6.7 | 1.61 | 0.0946 | ±0.0033 |
| 21.2 | 5.13 | 0.0454 | ±0.0006 |
| 27.3 | 6.60 | 0.0807 | ±0.0011 |
| 30.9 | 7.47 | 0.0560 | ±0.0006 |
| 34.5 | 8.35 | 0.0645 | ±0.0010 |
| 41.8 | 10.11 | 0.0295 | ±0.0006 |
| 61.2 | 14.80 | 0.0294 | ±0.0007 |
| 67.3 | 16.27 | 0.0455 | ±0.0007 |
| 75.8 | 18.32 | 0.0243 | ±0.0005 |
| 83.0 | 20.08 | 0.0511 | ±0.0008 |

### Limits

As a test, six supercells were drawn from the harmonic phonons' own distribution of displacements, with zero-point motion. This is the rms force that the harmonic constants miss in them, as a share of the whole, at the first of 100, 300 and 600 K where it passes 40%. The test's supercell is smaller than the phonons', and has harmonic constants of its own. A large share need not shift an element's mean frequency much.

| T (K) | All atoms of F1-2 | O | K | Sb | Au | Tl |
| --- | --- | --- | --- | --- | --- | --- |
| 600 | 25% | 24% | 33% | 24% | 25% | 45% |

The bars cover the sampling alone. Incoherent scattering, absorption, scattering by several phonons and the modes' widths are left out, as is which Q and E an instrument can reach. With the force constants interpolated between the supercell's own wave vectors, F1-2 has imaginary modes down to 0.35i THz, which are left out of any sum that meets them. At q = (−1/8, 1/8, 1/8) in the conventional cell's reciprocal axes, interpolation gives 0.35i THz, and a supercell that holds that wave vector gives 0.46 THz. So that mode is an artefact of the interpolation. False softness tends to overstate the atoms' thermal motion, and makes other values that hang on the lowest modes less sure. For Tl in F1-2 45% of the rms force isn't harmonic at 600 K, so that element's motion is rough from there. No separate long-range electric term is added to the phonons, so the splitting of longitudinal from transverse optical modes is missing at Γ and rough near it.

## Powder patterns and thermal motion of polymorph F1-2

DFT here is VASP in r²SCAN+rVV10.

The phonons here are calculated in the learned interatomic potential that was used for the structure search.

A powder pattern is how a laboratory would recognise the phase. The lines' places follow from the cell by Bragg's law, λ = 2d sin θ, and their strengths from the structure factor F = Σ f·exp(−2π² g·U·g)·exp(2πi g·r), summed over the atoms. Here g is the reciprocal vector of length 1/d, r an atom's place, U its tensor of mean square displacements, and f its scattering strength. For X-rays f starts at the atomic number and falls with sin θ/λ, and for neutrons it's a fixed length, which doesn't grow with the atomic number. Both come from standard tables for neutral, natural atoms. The wavelength is set to λ = 1.5406 Å (copper Kα₁) throughout.

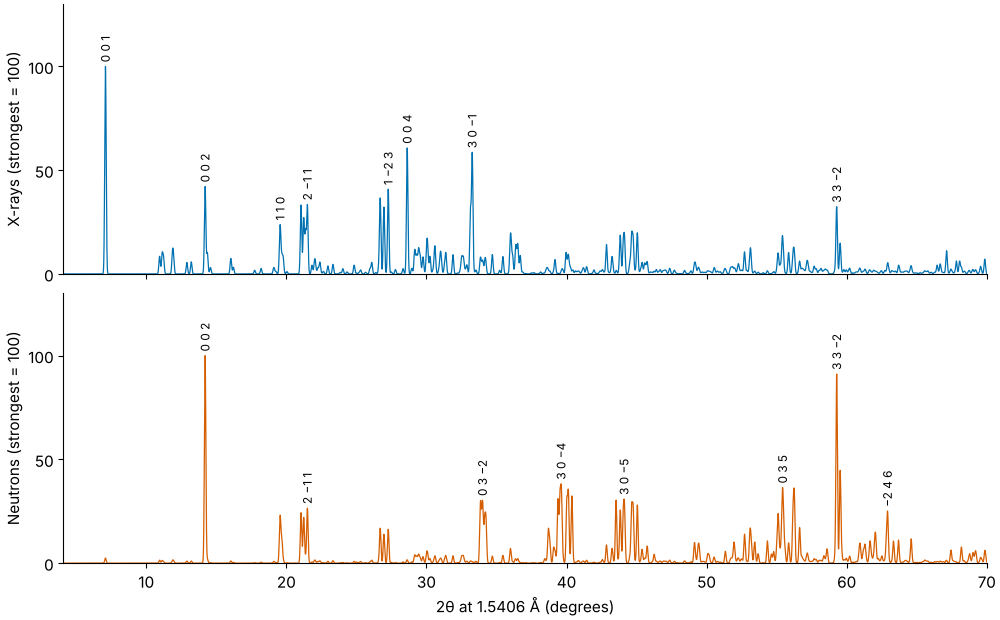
The calculated powder pattern of F1-2, for X-rays (top) and neutrons (bottom). Lines are given a full width of 0.12°, and some strong peaks are labelled, in the conventional cell of F1-2, by the reflection that adds the most at their top.

### Polymorph F1-2

DFT's static cell, in P1, has a = 9.283, b = 9.316 and c = 12.787 Å, with α = 95.8°, β = 98.2° and γ = 119.9°. The thermal strain comes from the learned potential's phonons in twelve strained cells. To first order it is the elastic compliance times Σ E·γ/V, where E is a mode's energy with its zero-point part, γ its Grüneisen tensor and V the volume. At 300 K that gives 0.31%, 0.33% and 0.50% along a, b and c. The cell then has a = 9.312, b = 9.347 and c = 12.851 Å, with α = 95.8°, β = 98.2° and γ = 119.9°, which is 1.2% larger in volume. The fractional coordinates are left as DFT's.

#### Thermal motion

An atom of mass m has U = Σ E·e·e*/(m·ω²), averaged over the mesh's wave vectors and summed over the branches, where E is a mode's energy with its zero-point part and e the atom's part of its eigenvector. These come from the learned potential's harmonic phonons, on a mesh of 8×8×4. A finite mesh misses a little of the longest waves' motion. At 300 K the distinct sites have the following, in Å², with B = 8π²U for the mean.

| Element and Wyckoff letter | x | y | z | Least U | Middle | Greatest | Mean U | B |
| --- | --- | --- | --- | --- | --- | --- | --- | --- |
| O a | 0.9910 | 0.1426 | 0.1680 | 0.0059 | 0.0060 | 0.0129 | 0.0083 | 0.65 |
| O a | 0.0380 | 0.8606 | 0.1669 | 0.0057 | 0.0066 | 0.0133 | 0.0085 | 0.67 |
| O a | 0.7051 | 0.8113 | 0.1680 | 0.0057 | 0.0062 | 0.0121 | 0.0080 | 0.63 |
| O a | 0.0126 | 0.8897 | 0.6513 | 0.0057 | 0.0062 | 0.0126 | 0.0082 | 0.64 |
| O a | 0.2776 | 0.8248 | 0.6473 | 0.0055 | 0.0060 | 0.0126 | 0.0081 | 0.64 |
| O a | 0.9510 | 0.5594 | 0.6529 | 0.0056 | 0.0062 | 0.0123 | 0.0080 | 0.64 |
| O a | 0.1792 | 0.0633 | 0.3491 | 0.0057 | 0.0063 | 0.0125 | 0.0082 | 0.65 |
| O a | 0.9085 | 0.1289 | 0.3496 | 0.0059 | 0.0061 | 0.0124 | 0.0081 | 0.64 |
| O a | 0.8426 | 0.7937 | 0.3508 | 0.0057 | 0.0059 | 0.0129 | 0.0082 | 0.64 |
| O a | 0.2786 | 0.7434 | 0.8314 | 0.0054 | 0.0059 | 0.0113 | 0.0076 | 0.60 |
| O a | 0.2242 | 0.0227 | 0.8337 | 0.0057 | 0.0063 | 0.0134 | 0.0084 | 0.67 |
| O a | 0.9413 | 0.6881 | 0.8345 | 0.0060 | 0.0062 | 0.0132 | 0.0085 | 0.67 |
| O a | 0.6582 | 0.4769 | 0.1654 | 0.0053 | 0.0060 | 0.0122 | 0.0078 | 0.62 |
| O a | 0.7034 | 0.1927 | 0.1666 | 0.0055 | 0.0063 | 0.0126 | 0.0081 | 0.64 |
| O a | 0.3757 | 0.1443 | 0.1662 | 0.0058 | 0.0060 | 0.0109 | 0.0075 | 0.60 |
| O a | 0.6860 | 0.2273 | 0.6599 | 0.0055 | 0.0059 | 0.0122 | 0.0079 | 0.62 |
| O a | 0.9486 | 0.1627 | 0.6544 | 0.0057 | 0.0058 | 0.0125 | 0.0080 | 0.63 |
| O a | 0.6173 | 0.8935 | 0.6480 | 0.0056 | 0.0062 | 0.0121 | 0.0079 | 0.63 |
| O a | 0.8449 | 0.3960 | 0.3489 | 0.0056 | 0.0061 | 0.0123 | 0.0080 | 0.63 |
| O a | 0.5772 | 0.4631 | 0.3452 | 0.0055 | 0.0058 | 0.0118 | 0.0077 | 0.61 |
| O a | 0.5066 | 0.1248 | 0.3492 | 0.0057 | 0.0060 | 0.0123 | 0.0080 | 0.63 |
| O a | 0.9401 | 0.0653 | 0.8334 | 0.0056 | 0.0060 | 0.0128 | 0.0081 | 0.64 |
| O a | 0.8945 | 0.3569 | 0.8395 | 0.0054 | 0.0063 | 0.0113 | 0.0076 | 0.60 |
| O a | 0.6052 | 0.0152 | 0.8322 | 0.0056 | 0.0064 | 0.0133 | 0.0084 | 0.66 |
| O a | 0.3249 | 0.8084 | 0.1665 | 0.0059 | 0.0061 | 0.0120 | 0.0080 | 0.63 |
| O a | 0.3721 | 0.5264 | 0.1703 | 0.0057 | 0.0060 | 0.0096 | 0.0071 | 0.56 |
| O a | 0.0376 | 0.4763 | 0.1647 | 0.0053 | 0.0061 | 0.0116 | 0.0077 | 0.60 |
| O a | 0.3478 | 0.5560 | 0.6465 | 0.0058 | 0.0061 | 0.0121 | 0.0080 | 0.63 |
| O a | 0.6128 | 0.4873 | 0.6563 | 0.0055 | 0.0056 | 0.0124 | 0.0078 | 0.62 |
| O a | 0.2841 | 0.2248 | 0.6515 | 0.0058 | 0.0061 | 0.0129 | 0.0083 | 0.65 |
| O a | 0.5107 | 0.7277 | 0.3523 | 0.0056 | 0.0061 | 0.0120 | 0.0079 | 0.62 |
| O a | 0.2403 | 0.7963 | 0.3490 | 0.0058 | 0.0059 | 0.0124 | 0.0081 | 0.64 |
| O a | 0.1700 | 0.4606 | 0.3451 | 0.0056 | 0.0056 | 0.0122 | 0.0078 | 0.62 |
| O a | 0.6117 | 0.4121 | 0.8404 | 0.0053 | 0.0060 | 0.0115 | 0.0076 | 0.60 |
| O a | 0.5514 | 0.6866 | 0.8302 | 0.0058 | 0.0060 | 0.0108 | 0.0075 | 0.59 |
| O a | 0.2704 | 0.3551 | 0.8329 | 0.0057 | 0.0064 | 0.0121 | 0.0081 | 0.64 |
| K a | 0.3799 | 0.0592 | 0.5369 | 0.0100 | 0.0123 | 0.0128 | 0.0117 | 0.92 |
| K a | 0.0176 | 0.6987 | 0.4638 | 0.0097 | 0.0116 | 0.0128 | 0.0114 | 0.90 |
| K a | 0.3851 | 0.6472 | 0.9933 | 0.0077 | 0.0167 | 0.0393 | 0.0212 | 1.68 |
| K a | 0.6843 | 0.0303 | 0.4646 | 0.0100 | 0.0118 | 0.0131 | 0.0116 | 0.92 |
| K a | 0.4620 | 0.0408 | 0.9892 | 0.0080 | 0.0153 | 0.0281 | 0.0171 | 1.35 |
| K a | 0.0388 | 0.3871 | 0.5365 | 0.0099 | 0.0122 | 0.0125 | 0.0115 | 0.91 |
| K a | 0.3468 | 0.3651 | 0.4595 | 0.0105 | 0.0123 | 0.0129 | 0.0119 | 0.94 |
| K a | 0.7065 | 0.7156 | 0.5387 | 0.0100 | 0.0122 | 0.0127 | 0.0116 | 0.92 |
| Sb a | 0.7858 | 0.4579 | 0.7454 | 0.0042 | 0.0043 | 0.0058 | 0.0048 | 0.38 |
| Sb a | 0.9444 | 0.9656 | 0.2590 | 0.0041 | 0.0044 | 0.0067 | 0.0051 | 0.40 |
| Sb a | 0.1164 | 0.7906 | 0.7457 | 0.0041 | 0.0044 | 0.0064 | 0.0050 | 0.39 |
| Sb a | 0.6120 | 0.6373 | 0.2561 | 0.0042 | 0.0044 | 0.0056 | 0.0047 | 0.37 |
| Sb a | 0.4449 | 0.7866 | 0.7361 | 0.0040 | 0.0043 | 0.0061 | 0.0048 | 0.38 |
| Sb a | 0.6107 | 0.2961 | 0.2597 | 0.0040 | 0.0045 | 0.0059 | 0.0048 | 0.38 |
| Sb a | 0.7818 | 0.1167 | 0.7487 | 0.0041 | 0.0044 | 0.0059 | 0.0048 | 0.38 |
| Sb a | 0.2735 | 0.9629 | 0.2524 | 0.0041 | 0.0045 | 0.0062 | 0.0049 | 0.39 |
| Sb a | 0.1144 | 0.1199 | 0.7427 | 0.0041 | 0.0043 | 0.0066 | 0.0050 | 0.39 |
| Sb a | 0.2796 | 0.6379 | 0.2602 | 0.0042 | 0.0043 | 0.0058 | 0.0048 | 0.38 |
| Sb a | 0.4417 | 0.4532 | 0.7448 | 0.0042 | 0.0045 | 0.0058 | 0.0048 | 0.38 |
| Sb a | 0.9379 | 0.2932 | 0.2533 | 0.0040 | 0.0046 | 0.0059 | 0.0048 | 0.38 |
| Au a | 0.9633 | 0.4187 | 0.0023 | 0.0050 | 0.0090 | 0.0099 | 0.0080 | 0.63 |
| Au a | 0.6470 | 0.4510 | 0.0044 | 0.0050 | 0.0080 | 0.0107 | 0.0079 | 0.63 |
| Tl a | 0.8484 | 0.8365 | 0.9657 | 0.0100 | 0.0135 | 0.0192 | 0.0143 | 1.13 |
| Tl a | 0.1981 | 0.2337 | 0.0390 | 0.0108 | 0.0129 | 0.0160 | 0.0132 | 1.05 |

| T (K) | Mean U of O | Mean U of K | Mean U of Sb | Mean U of Au | Mean U of Tl |
| --- | --- | --- | --- | --- | --- |
| 0 | 0.0030 | 0.0033 | 0.0009 | 0.0011 | 0.0016 |
| 100 | 0.0040 | 0.0054 | 0.0019 | 0.0028 | 0.0048 |
| 200 | 0.0059 | 0.0093 | 0.0033 | 0.0053 | 0.0092 |
| 300 | 0.0080 | 0.0135 | 0.0049 | 0.0079 | 0.0137 |
| 400 | 0.0102 | 0.0178 | 0.0064 | 0.0105 | 0.0183 |
| 600 | 0.0148 | 0.0265 | 0.0096 | 0.0158 | 0.0274 |
| 900 | 0.0219 | 0.0397 | 0.0143 | 0.0236 | 0.0411 |

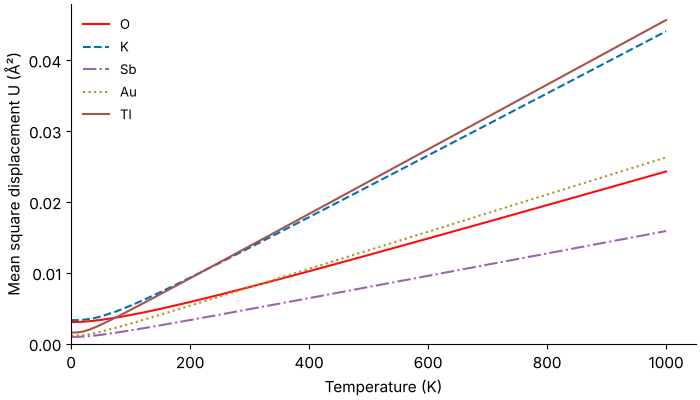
The harmonic mean square displacement along one direction in F1-2, averaged over directions and over each element's atoms. What remains at 0 K is zero-point motion.

#### The strongest X-ray line, worked through

For 0 0 1, d = 12.4631 Å, so 2θ = 7.09° and sin θ/λ = 0.0401 per Å. Each element's sum is over its atoms in the calculated cell of 60, and holds their phases and thermal factors.

| Element | f (electrons) | Sum, real part | Imaginary part |
| --- | --- | --- | --- |
| O | 7.87 | −1.399 | 0.010 |
| K | 18.46 | −3.834 | −0.110 |
| Sb | 50.29 | −0.484 | 0.000 |
| Au | 78.29 | 1.998 | 0.042 |
| Tl | 80.20 | 1.944 | 0.028 |

Adding f times each sum gives |F| = 206.3 electrons. The line's strength is |F|² times the number of equivalent reflections, 2, times the Lorentz and polarisation factor (1 + cos²2θ)/(sin²θ·cos θ) = 520.6. Neutrons have the same form without the factor 1 + cos²2θ.

#### Lines

From 2θ = 3.1° to 70°, 307 distinct reflections reach 1% of the strongest for X-rays or for neutrons. These are the 150 strongest. Reflections that overlap are listed apart.

| h k l | d (Å) | 2θ (°) | Equivalents | X-ray F (electrons) | X-ray strength (strongest = 100) | Neutron F (fm) | Neutron strength (strongest = 100) |
| --- | --- | --- | --- | --- | --- | --- | --- |
| 0 0 1 | 12.4631 | 7.09 | 2 | 206.3 | 100.0 | 7.4 | 2.5 |
| 1 −1 0 | 8.0718 | 10.95 | 2 | 93.2 | 8.5 | 8.7 | 1.4 |
| 0 1 0 | 7.9406 | 11.13 | 2 | 99.1 | 9.3 | 8.1 | 1.2 |
| 1 0 0 | 7.8698 | 11.23 | 2 | 88.4 | 7.3 | 6.0 | 0.6 |
| 1 0 −1 | 7.4477 | 11.87 | 2 | 108.1 | 9.7 | 8.2 | 1.1 |
| 0 1 −1 | 7.4000 | 11.95 | 2 | 89.1 | 6.5 | 7.9 | 1.0 |
| −1 1 1 | 6.8573 | 12.90 | 2 | 88.8 | 5.5 | 8.6 | 1.0 |
| 1 −1 1 | 6.6956 | 13.21 | 2 | 93.4 | 5.8 | 8.9 | 1.0 |
| 0 0 2 | 6.2316 | 14.20 | 2 | 269.8 | 42.0 | 94.5 | 100.0 |
| 0 1 1 | 6.1623 | 14.36 | 2 | 132.7 | 9.9 | 12.8 | 1.8 |
| 1 0 −2 | 5.5227 | 16.04 | 2 | 128.8 | 7.5 | 10.8 | 1.0 |
| −2 1 1 | 4.5411 | 19.53 | 2 | 179.6 | 9.7 | 40.5 | 9.8 |
| 1 1 0 | 4.5331 | 19.57 | 2 | 223.3 | 14.9 | 48.2 | 13.9 |
| 1 −2 1 | 4.5087 | 19.67 | 2 | 157.6 | 7.4 | 43.1 | 11.0 |
| 0 1 2 | 4.4864 | 19.77 | 2 | 159.0 | 7.4 | 15.6 | 1.4 |
| −1 2 1 | 4.2174 | 21.05 | 2 | 358.8 | 33.2 | 68.5 | 24.3 |
| 1 1 −2 | 4.1801 | 21.24 | 2 | 323.3 | 26.4 | 65.7 | 22.0 |
| 0 0 3 | 4.1544 | 21.37 | 2 | 280.3 | 19.6 | 22.8 | 2.6 |
| 2 −1 1 | 4.1294 | 21.50 | 2 | 364.0 | 32.7 | 72.9 | 26.4 |
| 1 0 −3 | 4.0683 | 21.83 | 2 | 132.2 | 4.2 | 11.2 | 0.6 |
| 2 −2 0 | 4.0359 | 22.01 | 2 | 144.8 | 4.9 | 15.1 | 1.1 |
| 2 −2 1 | 3.8105 | 23.33 | 2 | 149.0 | 4.6 | 16.5 | 1.2 |
| 0 2 1 | 3.5818 | 24.84 | 2 | 152.5 | 4.2 | 15.0 | 0.8 |
| 0 1 3 | 3.4118 | 26.10 | 2 | 182.7 | 5.5 | 20.4 | 1.4 |
| −2 1 3 | 3.3362 | 26.70 | 2 | 480.1 | 36.1 | 71.4 | 16.7 |
| 1 1 2 | 3.3041 | 26.96 | 2 | 458.3 | 32.2 | 65.8 | 13.9 |
| 1 −2 3 | 3.2675 | 27.27 | 2 | 522.1 | 40.8 | 72.0 | 16.3 |
| 0 0 4 | 3.1158 | 28.63 | 2 | 666.2 | 59.9 | 22.3 | 1.4 |
| 1 2 −1 | 3.0612 | 29.15 | 2 | 245.3 | 7.8 | 31.8 | 2.8 |
| 2 1 −1 | 3.0564 | 29.20 | 2 | 185.3 | 4.4 | 21.8 | 1.3 |
| 1 −3 1 | 3.0458 | 29.30 | 2 | 174.5 | 3.9 | 22.6 | 1.4 |
| −3 1 1 | 3.0428 | 29.33 | 2 | 189.0 | 4.6 | 24.4 | 1.6 |
| 3 −2 0 | 3.0316 | 29.44 | 2 | 237.7 | 7.2 | 30.0 | 2.4 |
| 1 −3 0 | 3.0302 | 29.45 | 2 | 180.4 | 4.1 | 23.5 | 1.5 |
| −3 2 1 | 3.0199 | 29.56 | 2 | 253.3 | 8.1 | 30.3 | 2.5 |
| 3 −1 0 | 2.9987 | 29.77 | 2 | 228.3 | 6.5 | 29.2 | 2.3 |
| 1 2 0 | 2.9761 | 30.00 | 2 | 234.7 | 6.7 | 32.7 | 2.8 |
| 2 1 −2 | 2.9720 | 30.04 | 2 | 180.2 | 4.0 | 19.1 | 1.0 |
| 1 2 −2 | 2.9696 | 30.07 | 2 | 261.1 | 8.3 | 33.7 | 3.0 |
| −1 2 3 | 2.9519 | 30.25 | 2 | 264.3 | 8.4 | 28.9 | 2.2 |
| 1 1 −4 | 2.9198 | 30.59 | 2 | 307.9 | 11.1 | 32.1 | 2.6 |
| 2 −1 3 | 2.8832 | 30.99 | 2 | 268.0 | 8.2 | 25.8 | 1.6 |
| 3 −2 1 | 2.8767 | 31.06 | 2 | 210.6 | 5.0 | 23.5 | 1.4 |
| −1 3 1 | 2.8525 | 31.33 | 2 | 185.9 | 3.8 | 25.5 | 1.6 |
| −3 2 2 | 2.8470 | 31.40 | 2 | 266.5 | 7.9 | 33.3 | 2.7 |
| 3 −1 1 | 2.8030 | 31.90 | 2 | 238.2 | 6.1 | 31.6 | 2.3 |
| 1 2 1 | 2.7528 | 32.50 | 2 | 222.5 | 5.1 | 29.3 | 1.9 |
| 1 2 −3 | 2.7425 | 32.63 | 2 | 243.2 | 6.0 | 34.3 | 2.6 |
| 0 3 −1 | 2.7011 | 33.14 | 2 | 544.5 | 29.2 | 19.0 | 0.8 |
| 3 0 −1 | 2.6911 | 33.27 | 2 | 556.1 | 30.2 | 13.4 | 0.4 |
| 3 −3 0 | 2.6906 | 33.27 | 2 | 526.4 | 27.1 | 9.7 | 0.2 |
| 0 3 0 | 2.6469 | 33.84 | 2 | 213.2 | 4.3 | 89.8 | 16.9 |
| −3 3 1 | 2.6443 | 33.87 | 2 | 204.5 | 3.9 | 78.4 | 12.9 |
| 3 0 −2 | 2.6377 | 33.96 | 2 | 172.2 | 2.8 | 83.4 | 14.5 |
| 0 3 −2 | 2.6327 | 34.03 | 2 | 209.6 | 4.1 | 99.4 | 20.5 |
| 3 0 0 | 2.6233 | 34.15 | 2 | 168.4 | 2.6 | 93.3 | 17.9 |
| 3 −3 1 | 2.6159 | 34.25 | 2 | 167.0 | 2.6 | 95.7 | 18.8 |
| −3 2 3 | 2.5823 | 34.71 | 2 | 262.5 | 6.1 | 30.9 | 1.9 |
| 3 −1 2 | 2.5301 | 35.45 | 2 | 247.5 | 5.2 | 33.9 | 2.2 |
| −3 3 2 | 2.4940 | 35.98 | 2 | 364.5 | 10.9 | 30.9 | 1.8 |
| 0 0 5 | 2.4926 | 36.00 | 2 | 127.3 | 1.3 | 52.0 | 5.1 |
| 0 3 1 | 2.4900 | 36.04 | 2 | 360.4 | 10.7 | 14.4 | 0.4 |
| 3 0 −3 | 2.4826 | 36.15 | 2 | 319.7 | 8.3 | 19.7 | 0.7 |
| 0 3 −3 | 2.4667 | 36.39 | 2 | 352.4 | 10.0 | 10.6 | 0.2 |
| 1 2 −4 | 2.4589 | 36.51 | 2 | 222.6 | 3.9 | 30.7 | 1.7 |
| 3 0 1 | 2.4587 | 36.52 | 2 | 337.6 | 9.1 | 6.7 | 0.1 |
| 3 −3 2 | 2.4470 | 36.70 | 2 | 330.6 | 8.6 | 12.0 | 0.3 |
| 2 −4 0 | 2.3245 | 38.71 | 2 | 103.0 | 0.7 | 93.8 | 14.4 |
| 2 2 −2 | 2.3185 | 38.81 | 2 | 94.9 | 0.6 | 68.1 | 7.6 |
| 4 −2 0 | 2.3031 | 39.08 | 2 | 117.5 | 0.9 | 66.8 | 7.2 |
| −3 2 4 | 2.2976 | 39.18 | 2 | 257.4 | 4.5 | 28.7 | 1.3 |
| −3 3 3 | 2.2858 | 39.39 | 2 | 65.9 | 0.3 | 138.3 | 30.4 |
| 0 3 2 | 2.2780 | 39.53 | 2 | 41.0 | 0.1 | 136.6 | 29.4 |
| 3 0 −4 | 2.2724 | 39.63 | 2 | 91.7 | 0.6 | 139.7 | 30.6 |
| 2 −4 2 | 2.2544 | 39.96 | 2 | 344.1 | 7.7 | 11.6 | 0.2 |
| 0 3 −4 | 2.2513 | 40.02 | 2 | 15.5 | 0.0 | 134.1 | 27.7 |
| 3 −1 3 | 2.2471 | 40.09 | 2 | 256.9 | 4.3 | 30.9 | 1.5 |
| 3 0 2 | 2.2450 | 40.13 | 2 | 50.7 | 0.2 | 140.8 | 30.4 |
| 3 −3 3 | 2.2319 | 40.38 | 2 | 59.3 | 0.2 | 142.7 | 30.9 |
| −2 4 2 | 2.1087 | 42.85 | 2 | 500.8 | 14.0 | 73.2 | 7.3 |
| 2 2 −4 | 2.0900 | 43.25 | 2 | 377.4 | 7.8 | 61.0 | 5.0 |
| 0 0 6 | 2.0772 | 43.53 | 2 | 96.0 | 0.5 | 149.6 | 29.8 |
| 4 −2 2 | 2.0647 | 43.81 | 2 | 370.9 | 7.3 | 67.1 | 5.9 |
| −3 3 4 | 2.0633 | 43.84 | 2 | 466.0 | 11.5 | 124.5 | 20.4 |
| 0 3 3 | 2.0541 | 44.05 | 2 | 511.3 | 13.7 | 129.0 | 21.7 |
| 3 0 −5 | 2.0501 | 44.14 | 2 | 548.7 | 15.7 | 135.7 | 23.9 |
| 0 3 −5 | 2.0280 | 44.65 | 2 | 568.9 | 16.5 | 139.9 | 24.9 |
| 3 0 3 | 2.0234 | 44.75 | 2 | 553.3 | 15.5 | 140.7 | 25.1 |
| 3 −3 4 | 2.0106 | 45.06 | 2 | 586.2 | 17.2 | 146.5 | 26.9 |
| −4 2 4 | 1.9963 | 45.39 | 2 | 327.7 | 5.3 | 72.5 | 6.5 |
| 2 2 2 | 1.9812 | 45.76 | 2 | 328.2 | 5.2 | 80.5 | 7.9 |
| 2 −4 4 | 1.9613 | 46.25 | 2 | 126.5 | 0.8 | 56.9 | 3.9 |
| −3 3 5 | 1.8529 | 49.13 | 2 | 306.7 | 3.9 | 92.3 | 9.2 |
| 0 3 4 | 1.8437 | 49.39 | 2 | 243.5 | 2.4 | 79.7 | 6.8 |
| 3 0 −6 | 1.8409 | 49.47 | 2 | 212.3 | 1.8 | 77.1 | 6.3 |
| 0 3 −6 | 1.8201 | 50.08 | 2 | 167.2 | 1.1 | 61.0 | 3.9 |
| −2 4 4 | 1.7783 | 51.34 | 2 | 40.1 | 0.1 | 69.6 | 4.9 |
| 2 2 −6 | 1.7587 | 51.95 | 2 | 160.1 | 0.9 | 93.3 | 8.6 |
| −2 1 7 | 1.7486 | 52.27 | 2 | 340.3 | 4.1 | 42.8 | 1.8 |
| 1 1 6 | 1.7356 | 52.70 | 2 | 345.7 | 4.2 | 41.2 | 1.6 |
| 4 −2 4 | 1.7352 | 52.71 | 2 | 170.0 | 1.0 | 91.6 | 8.1 |
| 1 4 0 | 1.7238 | 53.08 | 2 | 91.2 | 0.3 | 70.0 | 4.7 |
| −5 4 2 | 1.7233 | 53.10 | 2 | 155.0 | 0.8 | 75.1 | 5.4 |
| 1 −2 7 | 1.7223 | 53.13 | 2 | 438.9 | 6.6 | 54.6 | 2.8 |
| −5 1 3 | 1.7202 | 53.20 | 2 | 174.0 | 1.0 | 78.3 | 5.8 |
| 1 −5 3 | 1.7139 | 53.41 | 2 | 53.4 | 0.1 | 72.1 | 4.9 |
| 4 1 0 | 1.7129 | 53.45 | 2 | 158.0 | 0.8 | 77.5 | 5.6 |
| 4 −5 2 | 1.7062 | 53.68 | 2 | 89.5 | 0.3 | 67.7 | 4.3 |
| −4 5 2 | 1.6871 | 54.33 | 2 | 182.4 | 1.1 | 80.6 | 5.9 |
| −1 5 1 | 1.6869 | 54.34 | 2 | 112.9 | 0.4 | 72.3 | 4.8 |
| 4 1 −4 | 1.6788 | 54.62 | 2 | 61.3 | 0.1 | 68.5 | 4.3 |
| 1 4 −4 | 1.6743 | 54.78 | 2 | 12.0 | 0.0 | 73.0 | 4.8 |
| −4 2 6 | 1.6681 | 55.00 | 2 | 85.4 | 0.2 | 79.2 | 5.6 |
| −3 3 6 | 1.6654 | 55.10 | 2 | 536.8 | 9.1 | 153.1 | 21.0 |
| 5 −1 1 | 1.6634 | 55.17 | 2 | 69.1 | 0.2 | 68.3 | 4.2 |
| −5 4 3 | 1.6614 | 55.25 | 2 | 346.1 | 3.8 | 65.7 | 3.8 |
| 0 3 5 | 1.6570 | 55.41 | 2 | 509.1 | 8.1 | 150.5 | 20.1 |
| −5 1 4 | 1.6569 | 55.41 | 2 | 416.0 | 5.4 | 76.0 | 5.1 |
| 3 0 −7 | 1.6550 | 55.48 | 2 | 469.6 | 6.9 | 143.2 | 18.2 |
| 2 2 4 | 1.6521 | 55.58 | 2 | 95.0 | 0.3 | 86.5 | 6.6 |
| 4 1 1 | 1.6450 | 55.84 | 2 | 460.4 | 6.5 | 82.1 | 5.9 |
| 1 −5 4 | 1.6443 | 55.87 | 2 | 337.9 | 3.5 | 66.3 | 3.9 |
| 0 3 −7 | 1.6364 | 56.16 | 2 | 477.4 | 6.9 | 149.7 | 19.5 |
| 3 0 5 | 1.6339 | 56.26 | 2 | 492.3 | 7.3 | 150.5 | 19.6 |
| 2 −4 6 | 1.6338 | 56.26 | 2 | 247.2 | 1.8 | 111.3 | 10.7 |
| 3 −3 6 | 1.6238 | 56.64 | 2 | 439.3 | 5.7 | 140.2 | 16.9 |
| 0 0 8 | 1.5579 | 59.27 | 2 | 430.4 | 5.0 | 44.5 | 1.6 |
| 3 3 −2 | 1.5576 | 59.28 | 2 | 733.0 | 14.4 | 235.9 | 44.4 |
| 3 −6 1 | 1.5573 | 59.29 | 2 | 700.7 | 13.1 | 229.4 | 42.0 |
| −6 3 1 | 1.5516 | 59.53 | 2 | 730.5 | 14.2 | 234.9 | 43.8 |
| −3 6 1 | 1.5190 | 60.94 | 2 | 227.8 | 1.3 | 84.3 | 5.4 |
| −6 3 3 | 1.5137 | 61.18 | 2 | 194.5 | 0.9 | 84.4 | 5.4 |
| 3 3 0 | 1.5110 | 61.30 | 2 | 202.5 | 1.0 | 76.3 | 4.4 |
| −3 3 7 | 1.5030 | 61.66 | 2 | 127.3 | 0.4 | 99.2 | 7.4 |
| 0 3 6 | 1.4955 | 62.01 | 2 | 151.6 | 0.6 | 108.7 | 8.8 |
| 3 0 −8 | 1.4940 | 62.07 | 2 | 185.3 | 0.8 | 111.8 | 9.3 |
| 0 3 −8 | 1.4778 | 62.83 | 2 | 161.9 | 0.6 | 116.8 | 10.0 |
| −2 4 6 | 1.4760 | 62.92 | 2 | 418.8 | 4.1 | 131.9 | 12.7 |
| 3 0 6 | 1.4759 | 62.92 | 2 | 141.1 | 0.5 | 114.0 | 9.5 |
| 3 −3 7 | 1.4672 | 63.34 | 2 | 152.9 | 0.5 | 118.7 | 10.2 |
| 2 2 −8 | 1.4599 | 63.69 | 2 | 371.4 | 3.2 | 122.6 | 10.8 |
| 4 −2 6 | 1.4416 | 64.60 | 2 | 377.0 | 3.1 | 126.4 | 11.2 |
| −6 3 5 | 1.4017 | 66.67 | 2 | 465.2 | 4.5 | 33.3 | 0.7 |
| 3 3 −6 | 1.3934 | 67.12 | 2 | 521.5 | 5.6 | 23.8 | 0.4 |
| 3 3 2 | 1.3931 | 67.14 | 2 | 479.9 | 4.7 | 19.4 | 0.3 |
| −4 2 8 | 1.3876 | 67.44 | 2 | 319.9 | 2.1 | 96.8 | 6.2 |
| 3 −6 5 | 1.3806 | 67.83 | 2 | 538.1 | 5.8 | 18.5 | 0.2 |
| 6 −3 3 | 1.3765 | 68.06 | 2 | 543.0 | 5.8 | 15.9 | 0.2 |
| 2 2 6 | 1.3742 | 68.19 | 2 | 328.2 | 2.1 | 100.8 | 6.6 |
| −3 3 8 | 1.3638 | 68.78 | 2 | 172.5 | 0.6 | 77.5 | 3.9 |

### Limits

As a test, six supercells were drawn from the harmonic phonons' own distribution of displacements, with zero-point motion. This is the rms force that the harmonic constants miss in them, as a share of the whole, at the first of 100, 300 and 600 K where it passes 40%. The test's supercell is smaller than the phonons', and has harmonic constants of its own. A large share need not shift an element's mean frequency much.

| T (K) | All atoms of F1-2 | O | K | Sb | Au | Tl |
| --- | --- | --- | --- | --- | --- | --- |
| 600 | 25% | 24% | 33% | 24% | 25% | 45% |

Texture, absorption, anomalous scattering and diffuse scattering are left out. With the force constants interpolated between the supercell's own wave vectors, F1-2 has imaginary modes down to 0.35i THz, which are left out of any sum that meets them. At q = (−1/8, 1/8, 1/8) in the conventional cell's reciprocal axes, interpolation gives 0.35i THz, and a supercell that holds that wave vector gives 0.46 THz. So that mode is an artefact of the interpolation. False softness tends to overstate the atoms' thermal motion, and makes other values that hang on the lowest modes less sure. For Tl in F1-2 45% of the rms force isn't harmonic at 600 K, so that element's motion is rough from there. No separate long-range electric term is added to the phonons, so the splitting of longitudinal from transverse optical modes is missing at Γ and rough near it.

## Local structure and the atoms' vibrations of polymorph F1-2

The phonons here are calculated in the learned interatomic potential that was used for the structure search.

Total scattering and X-ray absorption fine structure see distances between atoms, blurred by vibration. Neighbours tend to move together, so the blur is less than their separate motions would give. For two atoms joined by the unit vector d, the mean square relative displacement is σ² = d·U₁·d + d·U₂·d − 2⟨(d·u₁)(d·u₂)⟩, where U is an atom's own mean square displacement and the last term is summed over all the phonons with their phases.

### Polymorph F1-2

The phonons are the learned potential's, from a supercell of 2760 atoms and a mesh of 8×8×4 wave vectors. Distances are those of its static structure, with no thermal expansion.

#### Near contacts

Each row is a set of contacts that symmetry makes equal, in the first shell of its two elements. Two elements are listed if their shortest distance is within 1.25 times the larger of their nearest-neighbour distances. A shell ends at the widest gap in their distances that begins within 1.35 times the shortest. σ² is in Å². The last column is the share of the two atoms' separate motion at 300 K that their moving together removes.

| Pair | Length (Å) | In the primitive cell | σ² at 20 K | σ² at 100 K | σ² at 200 K | σ² at 300 K | σ² at 450 K | σ² at 600 K | Correlation |
| --- | --- | --- | --- | --- | --- | --- | --- | --- | --- |
| K–O | 2.547 | 1 | 0.0044 | 0.0050 | 0.0068 | 0.0091 | 0.0127 | 0.0165 | 49% |
| K–O | 2.549 | 1 | 0.0045 | 0.0051 | 0.0070 | 0.0092 | 0.0130 | 0.0169 | 50% |
| K–O | 2.550 | 1 | 0.0044 | 0.0050 | 0.0068 | 0.0090 | 0.0126 | 0.0164 | 48% |
| K–O | 2.553 | 1 | 0.0045 | 0.0051 | 0.0070 | 0.0093 | 0.0130 | 0.0169 | 48% |
| K–O | 2.558 | 1 | 0.0045 | 0.0051 | 0.0070 | 0.0093 | 0.0131 | 0.0170 | 48% |
| K–O | 2.562 | 1 | 0.0045 | 0.0052 | 0.0072 | 0.0096 | 0.0135 | 0.0175 | 46% |
| K–O | 2.562 | 1 | 0.0046 | 0.0052 | 0.0070 | 0.0094 | 0.0131 | 0.0171 | 49% |
| K–O | 2.563 | 1 | 0.0045 | 0.0052 | 0.0071 | 0.0095 | 0.0134 | 0.0175 | 48% |
| K–O | 2.563 | 1 | 0.0046 | 0.0053 | 0.0072 | 0.0097 | 0.0136 | 0.0177 | 49% |
| K–O | 2.564 | 1 | 0.0046 | 0.0052 | 0.0071 | 0.0094 | 0.0133 | 0.0173 | 48% |
| K–O | 2.567 | 1 | 0.0046 | 0.0053 | 0.0073 | 0.0097 | 0.0137 | 0.0178 | 48% |
| K–O | 2.567 | 1 | 0.0047 | 0.0053 | 0.0073 | 0.0098 | 0.0138 | 0.0180 | 49% |
| K–O | 2.574 | 1 | 0.0047 | 0.0054 | 0.0075 | 0.0101 | 0.0143 | 0.0186 | 45% |
| K–O | 2.577 | 1 | 0.0046 | 0.0053 | 0.0074 | 0.0100 | 0.0141 | 0.0183 | 47% |
| K–O | 2.580 | 1 | 0.0047 | 0.0054 | 0.0075 | 0.0100 | 0.0141 | 0.0184 | 45% |
| K–O | 2.587 | 1 | 0.0047 | 0.0055 | 0.0076 | 0.0102 | 0.0144 | 0.0187 | 44% |
| K–O | 2.593 | 1 | 0.0043 | 0.0052 | 0.0073 | 0.0099 | 0.0139 | 0.0181 | 40% |
| K–O | 2.596 | 1 | 0.0048 | 0.0056 | 0.0079 | 0.0106 | 0.0150 | 0.0196 | 43% |
| K–O | 2.600 | 1 | 0.0048 | 0.0056 | 0.0079 | 0.0107 | 0.0151 | 0.0197 | 43% |
| K–O | 2.604 | 1 | 0.0046 | 0.0057 | 0.0083 | 0.0113 | 0.0161 | 0.0210 | 40% |
| K–O | 2.618 | 1 | 0.0049 | 0.0054 | 0.0070 | 0.0092 | 0.0128 | 0.0167 | 46% |
| K–O | 2.626 | 1 | 0.0044 | 0.0052 | 0.0074 | 0.0100 | 0.0141 | 0.0183 | 39% |
| K–O | 2.676 | 1 | 0.0051 | 0.0067 | 0.0102 | 0.0141 | 0.0202 | 0.0265 | 32% |
| K–O | 2.709 | 1 | 0.0059 | 0.0068 | 0.0097 | 0.0132 | 0.0188 | 0.0246 | 41% |
| K–O | 2.737 | 1 | 0.0059 | 0.0068 | 0.0097 | 0.0133 | 0.0190 | 0.0249 | 36% |
| K–O | 2.777 | 1 | 0.0053 | 0.0064 | 0.0093 | 0.0128 | 0.0183 | 0.0239 | 31% |
| K–O | 2.780 | 1 | 0.0063 | 0.0075 | 0.0109 | 0.0150 | 0.0215 | 0.0283 | 33% |
| K–O | 2.782 | 1 | 0.0054 | 0.0064 | 0.0094 | 0.0129 | 0.0184 | 0.0241 | 29% |
| K–O | 2.811 | 1 | 0.0056 | 0.0079 | 0.0125 | 0.0175 | 0.0254 | 0.0334 | 21% |
| K–O | 2.816 | 1 | 0.0055 | 0.0067 | 0.0099 | 0.0136 | 0.0195 | 0.0256 | 27% |
| K–O | 2.826 | 1 | 0.0056 | 0.0068 | 0.0101 | 0.0139 | 0.0200 | 0.0262 | 25% |
| K–O | 2.830 | 1 | 0.0068 | 0.0113 | 0.0192 | 0.0276 | 0.0405 | 0.0536 | 18% |
| K–O | 2.831 | 1 | 0.0056 | 0.0069 | 0.0103 | 0.0142 | 0.0203 | 0.0267 | 27% |
| K–O | 2.836 | 1 | 0.0056 | 0.0069 | 0.0103 | 0.0142 | 0.0203 | 0.0267 | 24% |
| K–O | 2.838 | 1 | 0.0057 | 0.0071 | 0.0107 | 0.0148 | 0.0213 | 0.0279 | 25% |
| K–O | 2.845 | 1 | 0.0057 | 0.0071 | 0.0106 | 0.0146 | 0.0210 | 0.0276 | 26% |
| K–O | 2.853 | 1 | 0.0058 | 0.0072 | 0.0109 | 0.0150 | 0.0216 | 0.0284 | 23% |
| K–O | 2.858 | 1 | 0.0057 | 0.0072 | 0.0108 | 0.0149 | 0.0215 | 0.0282 | 26% |
| K–O | 2.867 | 1 | 0.0056 | 0.0070 | 0.0104 | 0.0144 | 0.0207 | 0.0272 | 23% |
| K–O | 2.868 | 1 | 0.0058 | 0.0073 | 0.0110 | 0.0153 | 0.0221 | 0.0290 | 22% |
| K–O | 2.873 | 1 | 0.0058 | 0.0073 | 0.0110 | 0.0153 | 0.0220 | 0.0289 | 24% |
| K–O | 2.879 | 1 | 0.0056 | 0.0070 | 0.0106 | 0.0146 | 0.0210 | 0.0276 | 24% |
| K–O | 2.884 | 1 | 0.0057 | 0.0071 | 0.0107 | 0.0148 | 0.0212 | 0.0279 | 22% |
| K–O | 2.895 | 1 | 0.0060 | 0.0077 | 0.0117 | 0.0163 | 0.0236 | 0.0310 | 20% |
| K–O | 2.935 | 1 | 0.0058 | 0.0074 | 0.0113 | 0.0157 | 0.0226 | 0.0297 | 19% |
| K–O | 2.949 | 1 | 0.0059 | 0.0076 | 0.0117 | 0.0163 | 0.0236 | 0.0310 | 19% |
| K–O | 3.010 | 1 | 0.0077 | 0.0138 | 0.0242 | 0.0351 | 0.0518 | 0.0686 | 7% |
| Sb–O | 1.956 | 1 | 0.0019 | 0.0019 | 0.0020 | 0.0023 | 0.0027 | 0.0033 | 78% |
| Sb–O | 1.961 | 1 | 0.0020 | 0.0020 | 0.0021 | 0.0023 | 0.0029 | 0.0035 | 77% |
| Sb–O | 1.962 | 1 | 0.0020 | 0.0020 | 0.0021 | 0.0024 | 0.0029 | 0.0035 | 77% |
| Sb–O | 1.964 | 1 | 0.0020 | 0.0020 | 0.0021 | 0.0024 | 0.0029 | 0.0035 | 77% |
| Sb–O | 1.965 | 1 | 0.0020 | 0.0020 | 0.0021 | 0.0024 | 0.0029 | 0.0035 | 78% |
| Sb–O | 1.965 | 1 | 0.0020 | 0.0020 | 0.0021 | 0.0023 | 0.0029 | 0.0035 | 77% |
| Sb–O | 1.966 | 1 | 0.0020 | 0.0020 | 0.0021 | 0.0024 | 0.0029 | 0.0036 | 78% |
| Sb–O | 1.966 | 1 | 0.0020 | 0.0020 | 0.0021 | 0.0024 | 0.0029 | 0.0035 | 78% |
| Sb–O | 1.968 | 1 | 0.0020 | 0.0020 | 0.0022 | 0.0024 | 0.0030 | 0.0036 | 78% |
| Sb–O | 1.969 | 1 | 0.0020 | 0.0020 | 0.0022 | 0.0024 | 0.0029 | 0.0036 | 78% |
| Sb–O | 1.970 | 1 | 0.0020 | 0.0020 | 0.0021 | 0.0024 | 0.0029 | 0.0036 | 77% |
| Sb–O | 1.971 | 1 | 0.0020 | 0.0020 | 0.0022 | 0.0024 | 0.0030 | 0.0036 | 78% |
| Sb–O | 1.972 | 1 | 0.0020 | 0.0020 | 0.0022 | 0.0024 | 0.0030 | 0.0036 | 77% |
| Sb–O | 1.973 | 1 | 0.0020 | 0.0020 | 0.0022 | 0.0024 | 0.0030 | 0.0036 | 77% |
| Sb–O | 1.974 | 1 | 0.0020 | 0.0021 | 0.0022 | 0.0024 | 0.0030 | 0.0037 | 76% |
| Sb–O | 1.974 | 1 | 0.0020 | 0.0020 | 0.0022 | 0.0024 | 0.0030 | 0.0036 | 76% |
| Sb–O | 1.974 | 1 | 0.0020 | 0.0021 | 0.0022 | 0.0024 | 0.0030 | 0.0037 | 78% |
| Sb–O | 1.976 | 1 | 0.0020 | 0.0021 | 0.0022 | 0.0024 | 0.0030 | 0.0037 | 76% |
| Sb–O | 1.976 | 1 | 0.0020 | 0.0021 | 0.0022 | 0.0024 | 0.0030 | 0.0037 | 76% |
| Sb–O | 1.978 | 1 | 0.0021 | 0.0021 | 0.0022 | 0.0025 | 0.0031 | 0.0037 | 76% |
| Sb–O | 1.978 | 1 | 0.0021 | 0.0021 | 0.0022 | 0.0025 | 0.0031 | 0.0038 | 78% |
| Sb–O | 1.978 | 1 | 0.0021 | 0.0021 | 0.0022 | 0.0025 | 0.0031 | 0.0037 | 78% |
| Sb–O | 1.980 | 1 | 0.0020 | 0.0021 | 0.0022 | 0.0025 | 0.0031 | 0.0038 | 76% |
| Sb–O | 1.980 | 1 | 0.0021 | 0.0021 | 0.0022 | 0.0025 | 0.0031 | 0.0038 | 77% |
| Sb–O | 1.981 | 1 | 0.0021 | 0.0021 | 0.0022 | 0.0025 | 0.0031 | 0.0038 | 76% |
| Sb–O | 1.982 | 1 | 0.0021 | 0.0021 | 0.0022 | 0.0025 | 0.0031 | 0.0038 | 76% |
| Sb–O | 1.984 | 1 | 0.0021 | 0.0021 | 0.0022 | 0.0025 | 0.0031 | 0.0038 | 75% |
| Sb–O | 1.984 | 1 | 0.0021 | 0.0022 | 0.0023 | 0.0026 | 0.0032 | 0.0039 | 76% |
| Sb–O | 1.985 | 1 | 0.0021 | 0.0021 | 0.0023 | 0.0026 | 0.0032 | 0.0039 | 78% |
| Sb–O | 1.985 | 1 | 0.0021 | 0.0021 | 0.0023 | 0.0025 | 0.0032 | 0.0039 | 77% |
| Sb–O | 1.986 | 1 | 0.0021 | 0.0021 | 0.0022 | 0.0025 | 0.0031 | 0.0038 | 75% |
| Sb–O | 1.988 | 1 | 0.0021 | 0.0021 | 0.0023 | 0.0026 | 0.0032 | 0.0039 | 76% |
| Sb–O | 1.988 | 1 | 0.0021 | 0.0021 | 0.0023 | 0.0026 | 0.0032 | 0.0039 | 76% |
| Sb–O | 1.989 | 1 | 0.0021 | 0.0021 | 0.0023 | 0.0026 | 0.0032 | 0.0039 | 76% |
| Sb–O | 1.989 | 1 | 0.0021 | 0.0021 | 0.0023 | 0.0026 | 0.0032 | 0.0040 | 76% |
| Sb–O | 1.989 | 1 | 0.0021 | 0.0021 | 0.0023 | 0.0026 | 0.0032 | 0.0039 | 77% |
| Sb–O | 1.990 | 1 | 0.0021 | 0.0021 | 0.0023 | 0.0026 | 0.0032 | 0.0040 | 75% |
| Sb–O | 1.990 | 1 | 0.0021 | 0.0022 | 0.0023 | 0.0026 | 0.0032 | 0.0040 | 75% |
| Sb–O | 1.991 | 1 | 0.0021 | 0.0022 | 0.0023 | 0.0026 | 0.0033 | 0.0040 | 75% |
| Sb–O | 1.991 | 1 | 0.0021 | 0.0021 | 0.0023 | 0.0026 | 0.0032 | 0.0040 | 77% |
| Sb–O | 1.991 | 1 | 0.0021 | 0.0022 | 0.0023 | 0.0026 | 0.0032 | 0.0040 | 76% |
| Sb–O | 1.991 | 1 | 0.0021 | 0.0021 | 0.0023 | 0.0026 | 0.0032 | 0.0040 | 77% |
| Sb–O | 1.991 | 1 | 0.0021 | 0.0021 | 0.0023 | 0.0026 | 0.0032 | 0.0040 | 76% |
| Sb–O | 1.991 | 1 | 0.0021 | 0.0021 | 0.0023 | 0.0026 | 0.0032 | 0.0040 | 76% |
| Sb–O | 1.992 | 1 | 0.0021 | 0.0021 | 0.0023 | 0.0026 | 0.0032 | 0.0040 | 76% |
| Sb–O | 1.992 | 1 | 0.0022 | 0.0022 | 0.0023 | 0.0026 | 0.0033 | 0.0040 | 76% |
| Sb–O | 1.993 | 1 | 0.0021 | 0.0022 | 0.0023 | 0.0026 | 0.0033 | 0.0040 | 77% |
| Sb–O | 1.997 | 1 | 0.0022 | 0.0022 | 0.0023 | 0.0027 | 0.0033 | 0.0041 | 75% |
| Sb–O | 1.997 | 1 | 0.0021 | 0.0022 | 0.0023 | 0.0027 | 0.0033 | 0.0041 | 76% |
| Sb–O | 1.997 | 1 | 0.0022 | 0.0022 | 0.0024 | 0.0027 | 0.0033 | 0.0041 | 77% |
| Sb–O | 1.997 | 1 | 0.0021 | 0.0022 | 0.0023 | 0.0026 | 0.0033 | 0.0041 | 76% |
| Sb–O | 1.998 | 1 | 0.0022 | 0.0022 | 0.0024 | 0.0027 | 0.0033 | 0.0041 | 76% |
| Sb–O | 1.998 | 1 | 0.0022 | 0.0022 | 0.0023 | 0.0027 | 0.0033 | 0.0041 | 77% |
| Sb–O | 1.999 | 1 | 0.0022 | 0.0022 | 0.0024 | 0.0027 | 0.0034 | 0.0042 | 75% |
| Sb–O | 1.999 | 1 | 0.0022 | 0.0022 | 0.0024 | 0.0027 | 0.0034 | 0.0042 | 76% |
| Sb–O | 2.001 | 1 | 0.0022 | 0.0022 | 0.0024 | 0.0027 | 0.0034 | 0.0042 | 76% |
| Sb–O | 2.001 | 1 | 0.0022 | 0.0022 | 0.0024 | 0.0027 | 0.0034 | 0.0042 | 75% |
| Sb–O | 2.002 | 1 | 0.0022 | 0.0022 | 0.0024 | 0.0027 | 0.0034 | 0.0042 | 76% |
| Sb–O | 2.003 | 1 | 0.0022 | 0.0022 | 0.0024 | 0.0027 | 0.0034 | 0.0042 | 76% |
| Sb–O | 2.005 | 1 | 0.0022 | 0.0022 | 0.0024 | 0.0028 | 0.0035 | 0.0043 | 76% |
| Sb–O | 2.007 | 1 | 0.0022 | 0.0023 | 0.0024 | 0.0028 | 0.0035 | 0.0043 | 75% |
| Sb–O | 2.009 | 1 | 0.0022 | 0.0023 | 0.0024 | 0.0028 | 0.0035 | 0.0044 | 75% |
| Sb–O | 2.010 | 1 | 0.0023 | 0.0023 | 0.0025 | 0.0028 | 0.0036 | 0.0044 | 75% |
| Sb–O | 2.011 | 1 | 0.0022 | 0.0023 | 0.0025 | 0.0028 | 0.0035 | 0.0044 | 73% |
| Sb–O | 2.026 | 1 | 0.0022 | 0.0023 | 0.0025 | 0.0029 | 0.0037 | 0.0046 | 72% |
| Sb–O | 2.027 | 1 | 0.0022 | 0.0023 | 0.0025 | 0.0029 | 0.0037 | 0.0046 | 73% |
| Sb–O | 2.031 | 1 | 0.0022 | 0.0023 | 0.0025 | 0.0030 | 0.0038 | 0.0047 | 73% |
| Sb–O | 2.045 | 1 | 0.0023 | 0.0024 | 0.0027 | 0.0031 | 0.0040 | 0.0051 | 69% |
| Sb–O | 2.046 | 1 | 0.0023 | 0.0024 | 0.0027 | 0.0031 | 0.0040 | 0.0050 | 72% |
| Sb–O | 2.052 | 1 | 0.0023 | 0.0024 | 0.0027 | 0.0032 | 0.0042 | 0.0052 | 69% |
| Sb–O | 2.053 | 1 | 0.0023 | 0.0024 | 0.0027 | 0.0032 | 0.0042 | 0.0052 | 70% |
| Sb–O | 2.062 | 1 | 0.0024 | 0.0025 | 0.0028 | 0.0033 | 0.0043 | 0.0054 | 68% |
| Au–O | 2.011 | 1 | 0.0019 | 0.0019 | 0.0021 | 0.0024 | 0.0030 | 0.0037 | 79% |
| Au–O | 2.014 | 1 | 0.0019 | 0.0019 | 0.0021 | 0.0025 | 0.0031 | 0.0038 | 79% |
| Au–O | 2.022 | 1 | 0.0019 | 0.0020 | 0.0022 | 0.0025 | 0.0032 | 0.0039 | 77% |
| Au–O | 2.031 | 1 | 0.0019 | 0.0020 | 0.0023 | 0.0026 | 0.0033 | 0.0041 | 77% |
| Tl–O | 2.557 | 1 | 0.0035 | 0.0052 | 0.0082 | 0.0115 | 0.0166 | 0.0218 | 45% |
| Tl–O | 2.575 | 1 | 0.0036 | 0.0055 | 0.0088 | 0.0123 | 0.0178 | 0.0234 | 38% |
| Tl–O | 2.588 | 1 | 0.0034 | 0.0049 | 0.0076 | 0.0105 | 0.0151 | 0.0197 | 39% |
| Tl–O | 2.609 | 1 | 0.0035 | 0.0052 | 0.0081 | 0.0113 | 0.0163 | 0.0214 | 37% |
| Tl–O | 2.610 | 1 | 0.0037 | 0.0058 | 0.0094 | 0.0132 | 0.0191 | 0.0251 | 36% |
| Tl–O | 2.716 | 1 | 0.0040 | 0.0069 | 0.0116 | 0.0165 | 0.0241 | 0.0318 | 26% |
| Tl–O | 2.836 | 1 | 0.0043 | 0.0069 | 0.0114 | 0.0163 | 0.0237 | 0.0313 | 26% |
| Tl–O | 2.966 | 1 | 0.0047 | 0.0072 | 0.0118 | 0.0167 | 0.0244 | 0.0322 | 21% |
| Tl–O | 3.021 | 1 | 0.0043 | 0.0071 | 0.0119 | 0.0169 | 0.0247 | 0.0326 | 17% |
| Tl–O | 3.047 | 1 | 0.0048 | 0.0077 | 0.0127 | 0.0182 | 0.0266 | 0.0351 | 17% |
| Tl–O | 3.196 | 1 | 0.0045 | 0.0073 | 0.0122 | 0.0173 | 0.0253 | 0.0335 | 14% |
| Tl–O | 3.211 | 1 | 0.0048 | 0.0081 | 0.0135 | 0.0194 | 0.0284 | 0.0375 | 11% |

Where a shell is narrow, a measurement sees its thermal σ² and the static variance of its lengths added together. By kind, and split at any gap of over 0.2 Å, these are:

| Pair | Contacts in the primitive cell | Mean length (Å) | Static variance (Å²) | Thermal σ² at 20 K (Å²) | At 300 K | Range of lengths (Å) | Range of σ² at 300 K |
| --- | --- | --- | --- | --- | --- | --- | --- |
| K–O | 47 | 2.715 | 0.0202 | 0.0052 | 0.0131 | 2.547 to 3.010 | 0.0090 to 0.0351 |
| Sb–O | 72 | 1.992 | 0.0005 | 0.0021 | 0.0026 | 1.956 to 2.062 | 0.0023 to 0.0033 |
| Au–O | 4 | 2.020 | 0.0001 | 0.0019 | 0.0025 | 2.011 to 2.031 | 0.0024 to 0.0026 |
| Tl–O | 12 | 2.828 | 0.0575 | 0.0041 | 0.0150 | 2.557 to 3.211 | 0.0105 to 0.0194 |

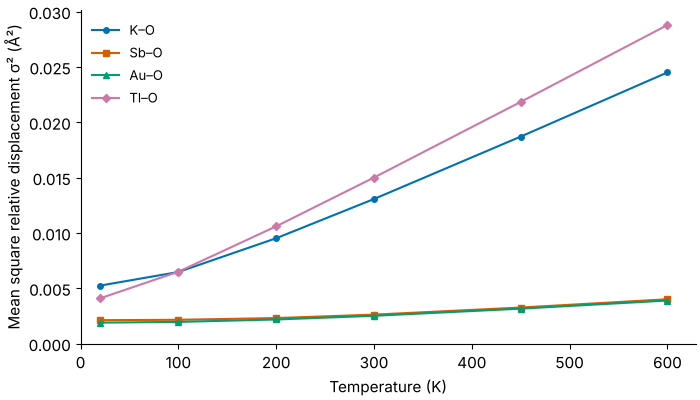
The mean σ² of each kind of near contact in F1-2. A stiff bond has a small value that rises slowly.

#### Pair distribution

Every pair within 13.5 Å adds a Gaussian of variance σ² at its distance. With ρᵢⱼ(r) the pairs of two elements per Å and per atom, each counted from both of its atoms, ρ the atoms per Å³ and w an element's weight, G(r) = Σ wᵢ·wⱼ·ρᵢⱼ(r)/(⟨w⟩²·r) − 4πr·ρ. Here ρ = 1/15.292. For X-rays w is taken as the atomic number, and for neutrons it is the natural element's scattering length in pymatgen's table. At 300 K, in 1/Å²:

| r (Å) | X-rays | neutrons |
| --- | --- | --- |
| 1.20 | −0.99 | −0.99 |
| 1.30 | −1.07 | −1.07 |
| 1.40 | −1.15 | −1.15 |
| 1.50 | −1.23 | −1.23 |
| 1.60 | −1.31 | −1.31 |
| 1.70 | −1.40 | −1.40 |
| 1.80 | −1.47 | −1.46 |
| 1.90 | 0.28 | 0.84 |
| 2.00 | 5.57 | 7.69 |
| 2.10 | −0.58 | −0.25 |
| 2.20 | −1.79 | −1.78 |
| 2.30 | −1.87 | −1.85 |
| 2.40 | −1.78 | −1.38 |
| 2.50 | −1.37 | 0.41 |
| 2.60 | −1.34 | −0.07 |
| 2.70 | −1.54 | −0.09 |
| 2.80 | −1.47 | 1.86 |
| 2.90 | −1.44 | 2.04 |
| 3.00 | 0.93 | 1.04 |
| 3.10 | 4.70 | 0.83 |
| 3.20 | 0.04 | −1.15 |
| 3.30 | −0.98 | −1.80 |
| 3.40 | −0.63 | −1.46 |
| 3.50 | 0.64 | −0.65 |
| 3.60 | 2.03 | −0.05 |
| 3.70 | 1.31 | −0.07 |
| 3.80 | 0.49 | 0.59 |
| 3.90 | 1.66 | 2.33 |
| 4.00 | 2.21 | 1.19 |
| 4.10 | 1.11 | −1.09 |
| 4.20 | −0.72 | −1.94 |
| 4.30 | −1.97 | −2.23 |
| 4.40 | −2.03 | −2.09 |
| 4.50 | −0.92 | −1.18 |
| 4.60 | 0.74 | 0.31 |
| 4.70 | 0.64 | 0.02 |
| 4.80 | −0.12 | −0.32 |
| 4.90 | −0.49 | 0.29 |
| 5.00 | −0.79 | 1.13 |
| 5.10 | −1.01 | 1.91 |
| 5.20 | −0.36 | 2.49 |
| 5.30 | 3.04 | 3.52 |
| 5.40 | 2.20 | 2.38 |
| 5.50 | −0.99 | −0.33 |
| 5.60 | −1.44 | −1.70 |
| 5.70 | −1.53 | −2.23 |
| 5.80 | −1.82 | −2.42 |
| 5.90 | −1.95 | −2.37 |
| 6.00 | −1.56 | −2.03 |
| 6.10 | 0.07 | −1.04 |
| 6.20 | 1.33 | 0.05 |
| 6.30 | 0.48 | 0.51 |
| 6.40 | −0.17 | 0.93 |
| 6.50 | 0.32 | 1.25 |
| 6.60 | 1.85 | 1.49 |
| 6.70 | 3.09 | 0.96 |
| 6.80 | 3.07 | 0.58 |
| 6.90 | 2.05 | 0.90 |
| 7.00 | 1.91 | 1.71 |
| 7.10 | 1.32 | 1.17 |
| 7.20 | −0.64 | −0.69 |
| 7.30 | −2.24 | −1.81 |
| 7.40 | −2.96 | −2.03 |
| 7.50 | −3.10 | −1.72 |
| 7.60 | −2.95 | −0.97 |
| 7.70 | −2.38 | 0.55 |
| 7.80 | −1.66 | 1.75 |
| 7.90 | −1.57 | 0.88 |
| 8.00 | −0.86 | −0.11 |

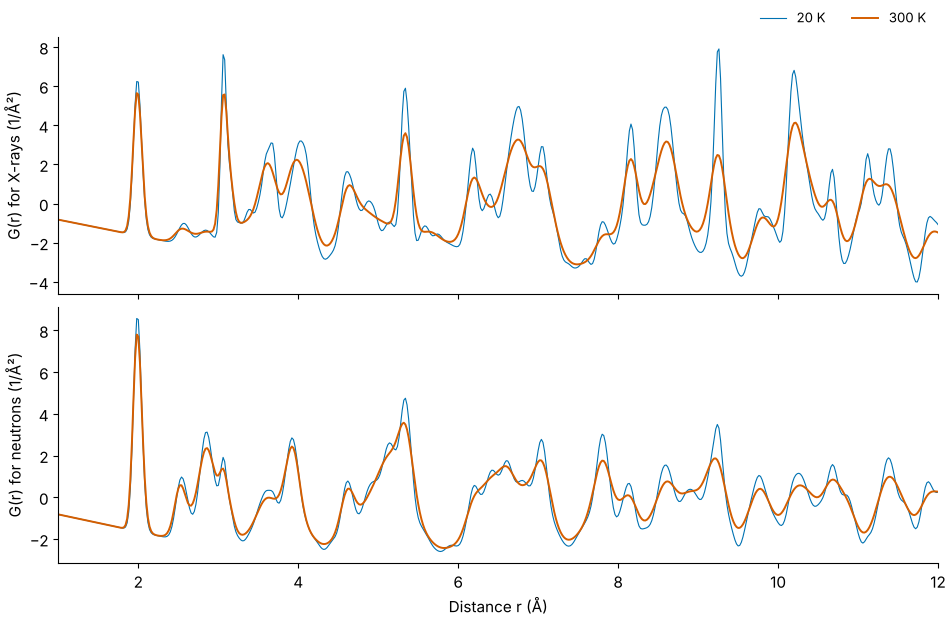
The reduced pair distribution function of F1-2 at 20 and 300 K, weighted for X-rays and for neutrons. The peaks' widths come from harmonic vibration alone, with no instrument's blur.

#### Kinetic energies and isotopes

An atom's kinetic energy K is half of its share of every mode's energy, and its mean force constant is its mass times its mean square angular frequency. K exceeds the classical 3kT/2 by an amount that, when hot, goes as the force constant over the mass, so among one element's sites the stiffest draws the heavy isotopes most. Modes too soft to count elsewhere are given their classical energy here. For a nominal isotope one unit heavier than the element's mean mass m, whether or not it has one, ln β = (K/kT − 3/2)/(m + 1), to first order in the mass. For the first site below at 300 K that is (55.197/25.852 − 1.5)/(16.00 + 1) = 37.36×10⁻³. Between two phases at equilibrium the difference of their 1000 ln β is the vibrational part of the fractionation, per thousand. In the heaviest elements the nucleus's size matters more.

| Element | Atoms | Nearest neighbour (Å) | K at 20 K (meV) | K at 300 K | K at 600 K | Force constant (N/m) | 1000 ln β at 300 K | At 600 K |
| --- | --- | --- | --- | --- | --- | --- | --- | --- |
| O | 1 | 1.969 | 42.938 | 55.197 | 86.500 | 234 | 37.36 | 10.18 |
| O | 1 | 1.965 | 43.144 | 55.450 | 86.656 | 239 | 37.94 | 10.35 |
| O | 1 | 1.961 | 42.675 | 54.975 | 86.368 | 231 | 36.86 | 10.03 |
| O | 1 | 1.991 | 43.947 | 55.773 | 86.823 | 243 | 38.67 | 10.54 |
| O | 1 | 1.976 | 44.329 | 56.037 | 86.980 | 247 | 39.27 | 10.72 |
| O | 1 | 1.974 | 44.005 | 55.896 | 86.908 | 245 | 38.95 | 10.64 |
| O | 1 | 1.988 | 43.791 | 55.677 | 86.768 | 241 | 38.45 | 10.48 |
| O | 1 | 1.985 | 44.004 | 55.844 | 86.869 | 244 | 38.83 | 10.60 |
| O | 1 | 1.978 | 44.254 | 56.055 | 86.996 | 248 | 39.31 | 10.74 |
| O | 1 | 1.974 | 44.384 | 56.016 | 86.966 | 247 | 39.23 | 10.71 |
| O | 1 | 1.978 | 43.205 | 55.421 | 86.631 | 238 | 37.87 | 10.33 |
| O | 1 | 1.968 | 43.217 | 55.449 | 86.652 | 239 | 37.94 | 10.35 |
| O | 1 | 2.022 | 45.547 | 56.986 | 87.577 | 264 | 41.43 | 11.40 |
| O | 1 | 1.965 | 44.125 | 56.140 | 87.064 | 250 | 39.51 | 10.82 |
| O | 1 | 1.992 | 43.284 | 55.126 | 86.430 | 232 | 37.20 | 10.10 |
| O | 1 | 1.966 | 44.802 | 56.439 | 87.229 | 254 | 40.19 | 11.01 |
| O | 1 | 1.989 | 43.939 | 55.808 | 86.850 | 244 | 38.75 | 10.57 |
| O | 1 | 1.981 | 44.214 | 55.963 | 86.936 | 246 | 39.10 | 10.67 |
| O | 1 | 1.976 | 44.281 | 56.079 | 87.014 | 248 | 39.37 | 10.76 |
| O | 1 | 1.971 | 44.756 | 56.333 | 87.159 | 252 | 39.95 | 10.93 |
| O | 1 | 1.973 | 43.985 | 55.806 | 86.847 | 244 | 38.75 | 10.57 |
| O | 1 | 1.964 | 43.214 | 55.408 | 86.626 | 238 | 37.84 | 10.32 |
| O | 1 | 2.014 | 46.357 | 57.477 | 87.861 | 271 | 42.55 | 11.72 |
| O | 1 | 1.956 | 43.921 | 56.025 | 87.002 | 248 | 39.25 | 10.75 |
| O | 1 | 1.984 | 42.664 | 54.950 | 86.348 | 230 | 36.80 | 10.00 |
| O | 1 | 1.990 | 44.011 | 55.498 | 86.634 | 238 | 38.05 | 10.33 |
| O | 1 | 2.011 | 46.461 | 57.532 | 87.891 | 272 | 42.68 | 11.76 |
| O | 1 | 1.991 | 43.970 | 55.792 | 86.836 | 243 | 38.72 | 10.56 |
| O | 1 | 1.970 | 44.956 | 56.497 | 87.258 | 255 | 40.32 | 11.04 |
| O | 1 | 1.980 | 44.078 | 55.969 | 86.949 | 246 | 39.12 | 10.69 |
| O | 1 | 1.982 | 44.408 | 56.104 | 87.021 | 248 | 39.43 | 10.77 |
| O | 1 | 1.966 | 44.572 | 56.303 | 87.147 | 252 | 39.88 | 10.91 |
| O | 1 | 1.972 | 44.796 | 56.345 | 87.163 | 252 | 39.97 | 10.93 |
| O | 1 | 2.031 | 45.305 | 56.656 | 87.361 | 258 | 40.68 | 11.16 |
| O | 1 | 1.974 | 43.838 | 55.528 | 86.669 | 239 | 38.12 | 10.37 |
| O | 1 | 1.962 | 42.976 | 55.213 | 86.508 | 235 | 37.40 | 10.19 |
| K | 1 | 2.563 | 14.309 | 40.698 | 78.529 | 61 | 1.85 | 0.47 |
| K | 1 | 2.547 | 14.704 | 40.809 | 78.586 | 64 | 1.96 | 0.50 |
| K | 1 | 2.593 | 12.561 | 40.403 | 78.379 | 51 | 1.57 | 0.40 |
| K | 1 | 2.558 | 14.422 | 40.736 | 78.548 | 62 | 1.89 | 0.48 |
| K | 1 | 2.604 | 12.884 | 40.404 | 78.379 | 51 | 1.57 | 0.40 |
| K | 1 | 2.562 | 14.502 | 40.753 | 78.557 | 62 | 1.91 | 0.48 |
| K | 1 | 2.549 | 14.115 | 40.653 | 78.506 | 59 | 1.81 | 0.46 |
| K | 1 | 2.553 | 14.338 | 40.711 | 78.536 | 61 | 1.86 | 0.47 |
| Sb | 1 | 1.966 | 22.377 | 44.492 | 80.583 | 597 | 1.80 | 0.48 |
| Sb | 1 | 1.985 | 22.155 | 44.478 | 80.570 | 594 | 1.80 | 0.47 |
| Sb | 1 | 1.974 | 22.546 | 44.655 | 80.669 | 614 | 1.85 | 0.49 |
| Sb | 1 | 1.961 | 22.585 | 44.642 | 80.665 | 614 | 1.85 | 0.49 |
| Sb | 1 | 1.976 | 22.532 | 44.638 | 80.659 | 612 | 1.85 | 0.49 |
| Sb | 1 | 1.971 | 22.419 | 44.573 | 80.628 | 606 | 1.83 | 0.48 |
| Sb | 1 | 1.956 | 22.519 | 44.621 | 80.655 | 612 | 1.84 | 0.49 |
| Sb | 1 | 1.965 | 22.377 | 44.576 | 80.625 | 605 | 1.83 | 0.48 |
| Sb | 1 | 1.989 | 22.242 | 44.513 | 80.590 | 598 | 1.81 | 0.48 |
| Sb | 1 | 1.966 | 22.390 | 44.544 | 80.611 | 603 | 1.82 | 0.48 |
| Sb | 1 | 1.962 | 22.529 | 44.636 | 80.663 | 613 | 1.85 | 0.49 |
| Sb | 1 | 1.965 | 22.572 | 44.636 | 80.662 | 613 | 1.85 | 0.49 |
| Au | 1 | 2.011 | 9.550 | 40.028 | 78.208 | 207 | 0.24 | 0.06 |
| Au | 1 | 2.022 | 9.457 | 39.963 | 78.173 | 196 | 0.23 | 0.06 |
| Tl | 1 | 2.557 | 5.678 | 39.083 | 77.709 | 50 | 0.06 | 0.01 |
| Tl | 1 | 2.575 | 5.825 | 39.100 | 77.718 | 53 | 0.06 | 0.02 |

### Limits

As a test, six supercells were drawn from the harmonic phonons' own distribution of displacements, with zero-point motion. This is the rms force that the harmonic constants miss in them, as a share of the whole, at the first of 100, 300 and 600 K where it passes 40%. The test's supercell is smaller than the phonons', and has harmonic constants of its own. A large share need not shift an element's mean frequency much.

| T (K) | All atoms of F1-2 | O | K | Sb | Au | Tl |
| --- | --- | --- | --- | --- | --- | --- |
| 600 | 25% | 24% | 33% | 24% | 25% | 45% |

The motion is harmonic, so the peaks are symmetric. These values have no error bar of their own. With the force constants interpolated between the supercell's own wave vectors, F1-2 has imaginary modes down to 0.35i THz, which are left out of any sum that meets them. At q = (−1/8, 1/8, 1/8) in the conventional cell's reciprocal axes, interpolation gives 0.35i THz, and a supercell that holds that wave vector gives 0.46 THz. So that mode is an artefact of the interpolation. False softness tends to overstate the atoms' thermal motion, and makes other values that hang on the lowest modes less sure. For Tl in F1-2 45% of the rms force isn't harmonic at 600 K, so that element's motion is rough from there. No separate long-range electric term is added to the phonons, so the splitting of longitudinal from transverse optical modes is missing at Γ and rough near it.

## Optical properties of K4TlSb6AuO18 in polymorph F1-2

It is one ordered structure, in space group P1.

#### Set-up

The cell has 60 atoms, and these vectors in Å, which fix the axes x, y and z and all fractional coordinates: a₁ = (9.2829, 0.0017, 0.0087); a₂ = (4.6403, 8.0783, -0.0020); a₃ = (1.8070, 2.5552, 12.3977). The ground state is that of r²SCAN+rVV10 in VASP, at 600 eV on a 2×2×2 mesh, with 536 valence electrons.

```
       N       E                     dE             d eps       ncg     rms          rms(c)
DAV:   1    -0.878880438042E+03   -0.87888E+03   -0.16910E+01 10120   0.442E+01    0.788E+00
DAV:   2    -0.878104245310E+03    0.77619E+00   -0.26669E+00  9864   0.303E+01    0.451E+00
DAV:   3    -0.878053729043E+03    0.50516E-01   -0.12018E+00 10368   0.951E+00    0.262E+00
DAV:   4    -0.878068590317E+03   -0.14861E-01   -0.21245E-01 10368   0.520E+00    0.214E+00
DAV:   5    -0.878073743540E+03   -0.51532E-02   -0.51713E-02 10320   0.196E+00    0.532E-01
DAV:   6    -0.878073882701E+03   -0.13916E-03   -0.13229E-02  9640   0.142E+00    0.430E-01
DAV:   7    -0.878073759531E+03    0.12317E-03   -0.36203E-03 10360   0.585E-01    0.224E-01
DAV:   8    -0.878073744879E+03    0.14652E-04   -0.97352E-04  8856   0.304E-01    0.778E-02
DAV:   9    -0.878073752405E+03   -0.75264E-05   -0.36923E-04  6496   0.204E-01    0.343E-02
DAV:  10    -0.878073778406E+03   -0.26001E-04   -0.28475E-04  7488   0.129E-01    0.219E-02
DAV:  11    -0.878073782223E+03   -0.38165E-05   -0.32703E-05  4336   0.825E-02
   1 F= -.87807378E+03 E0= -.87807378E+03  d E =-.337005E-44
```

Its density was then held while many empty bands were found on other meshes. ε₂ is the sum of the squared dipoles of all the vertical transitions at each energy, broadened by Gaussians of 0.1 eV, since tetrahedra need too much memory in so large a cell. This treats electrons and holes as independent, so it has no excitons, no local fields and no transitions that need a phonon. These are the optical run's main settings.

```
ENCUT = 600
NBANDS = 530
ISMEAR = 0
SIGMA = 0.1
METAGGA = R2SCAN
LUSE_VDW = True
BPARAM = 11.95
CPARAM = 0.0093
ICHARG = 11
LOPTICS = True
OMEGAMAX = 120
NEDOS = 12001
CSHIFT = 1e-06
```

#### Convergence

On the 2×2×1 mesh VASP's real part begins with the static tensor:

```
  frequency dependent      REAL DIELECTRIC FUNCTION (independent particle, no local field effects) density-density
     E(ev)        X           Y           Z
    0.000000    3.659375    3.630375    3.527581
```

On the 3×3×2 mesh VASP's real part begins with the static tensor:

```
  frequency dependent      REAL DIELECTRIC FUNCTION (independent particle, no local field effects) density-density
     E(ev)        X           Y           Z
    0.000000    3.642578    3.619403    3.552424
```

| Mesh | Distinct points | Bands | Complete to (eV) | Least direct gap (eV) | ε₁(0) along x | Along y | Along z | Mean |
| --- | --- | --- | --- | --- | --- | --- | --- | --- |
| 2×2×1 | 4 | 544 | 24.42 | 2.474 | 3.659 | 3.630 | 3.527 | 3.605 |
| 3×3×2 | 10 | 544 | 24.43 | 2.474 | 3.642 | 3.619 | 3.552 | 3.605 |

A run is complete up to its top band's lowest level, measured from the valence top. VASP rounds the number of bands up to suit its processors, so two meshes can have unlike numbers. The finer mesh is the one used from here on. As a check, the static limit was also summed directly from the dipoles at the mesh's points, as ε = 1 + (8π e²/V) Σ w r²/ΔE, where r² is the squared dipole as a mean over x, y and z, with e² = 14.400 eV Å, V = 929.63 Å³ and w each point's weight with its spins. That gives 3.605, against 3.605 from VASP. Up to 22 eV, where both runs are complete, this sum is 3.453 on the coarser mesh and 3.452 on the finer. The table shows how this sum and the oscillator strengths build up with the transitions' energy.

| Up to (eV) | ε₁(0) so far | Electrons' worth of strength |
| --- | --- | --- |
| 3 | 1.014 | 0.08 |
| 4 | 1.119 | 0.99 |
| 5 | 1.384 | 4.65 |
| 6 | 1.679 | 10.66 |
| 7 | 1.881 | 16.38 |
| 8 | 2.056 | 23.06 |
| 9 | 2.266 | 33.36 |
| 10 | 2.527 | 49.25 |
| 12 | 2.859 | 75.77 |
| 14 | 3.047 | 96.92 |
| 16 | 3.184 | 117.58 |
| 18 | 3.278 | 135.77 |
| 20 | 3.365 | 157.02 |
| 22 | 3.452 | 182.82 |
| 24 | 3.517 | 205.93 |
| 26 | 3.557 | 222.31 |
| 28 | 3.569 | 228.35 |
| 30 | 3.576 | 232.50 |
| all | 3.605 | 265.92 |

A complete set of bands would give about the cell's 536 electrons, so 270 are missing, all in transitions above 24.43 eV. One electron's strength at the energy ΔE adds (4π e² ħ²/mV)/ΔE² = 1.48 eV²/ΔE² to the static permittivity. So the permittivity here is too low, by at most 270 × 1.48/24.43² = 0.67, and by less as far as those transitions lie higher.

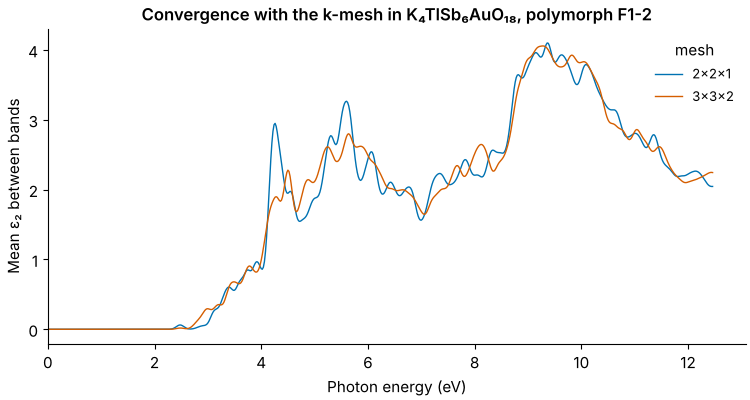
The mean ε₂ of transitions between bands on each k-mesh, as calculated, with no shift and no further smoothing.

#### The gap

The band edges were sought on the finer mesh and in a further run at the held density, at Γ and at the band edges' own points. These are VASP's levels in eV round the gap, where the edges and the least direct gap lie.

```
 k-point     2 :       0.3333    0.3333    0.5000
  band No.  band energies     occupation
    267       2.6957      2.00000
    268       3.1442      2.00000
    269       5.9408      0.00000
    270       6.0971      0.00000
 k-point     1 :       0.0000    0.0000    0.0000
  band No.  band energies     occupation
    267       2.5978      2.00000
    268       2.9840      2.00000
    269       5.4579      0.00000
    270       5.7871      0.00000
```

So r²SCAN+rVV10 has the valence top at (0.333, 0.333, 0.5) and the conduction bottom at Γ, and its gap is 5.4579 − 3.1442 = 2.314 eV. The least direct gap is 2.474 eV, at Γ.

A semilocal functional tends to make gaps too narrow, so the levels were calculated again in the hybrid HSE06. A gap needs fewer k-points than a spectrum does. It was run at 500 eV on a 2×2×1 mesh, with the band edges' own points added at no weight where the mesh lacks them. r²SCAN was run first with the same settings and no rVV10, to give the starting orbitals and a gap to compare with.

```
 k-point     4 :       0.5000    0.5000    0.0000
  band No.  band energies     occupation
    267       2.7255      2.00000
    268       3.2120      2.00000
    269       6.1519      0.00000
    270       6.4851      0.00000
 k-point     1 :       0.0000    0.0000    0.0000
  band No.  band energies     occupation
    267       2.6200      2.00000
    268       3.0012      2.00000
    269       5.5071      0.00000
    270       5.8282      0.00000
```

Its gap is 5.5071 − 3.2120 = 2.295 eV, and its least direct gap among these few points 2.506 eV. The hybrid then took these settings and cycles.

```
ENCUT = 500
NBANDS = 288
GGA = PE
LHFCALC = True
HFSCREEN = 0.20787
PRECFOCK = Fast
```

```
       N       E                     dE             d eps       ncg     rms          rms(c)
DAV:   1    -0.435511507159E+03   -0.43551E+03   -0.82207E+00  5008   0.185E+01    0.707E+00
DAV:   2    -0.435641367961E+03   -0.12986E+00   -0.10174E+00  5760   0.718E+00    0.542E+00
DAV:   3    -0.435652031058E+03   -0.10663E-01   -0.16193E-01  5232   0.275E+00    0.436E+00
DAV:   4    -0.435654393620E+03   -0.23626E-02   -0.58828E-02  4368   0.165E+00    0.333E+00
DAV:   5    -0.435655993769E+03   -0.16001E-02   -0.23461E-02  3792   0.105E+00    0.255E+00
DAV:   6    -0.435656179670E+03   -0.18590E-03   -0.73179E-03  2848   0.810E-01    0.193E+00
DAV:   7    -0.435655888590E+03    0.29108E-03   -0.16493E-03  1920   0.610E-01
   1 F= -.43565589E+03 E0= -.43565589E+03  d E =-.778914E-30
```

These are its levels at every point that was run.

```
 k-point     1 :       0.0000    0.0000    0.0000
  band No.  band energies     occupation
    267       2.0912      2.00000
    268       2.5925      2.00000
    269       5.7701      0.00000
    270       6.0842      0.00000
 k-point     2 :       0.5000    0.0000    0.0000
  band No.  band energies     occupation
    267       2.4357      2.00000
    268       2.6528      2.00000
    269       6.3425      0.00000
    270       6.6608      0.00000
 k-point     3 :       0.0000    0.5000    0.0000
  band No.  band energies     occupation
    267       2.2951      2.00000
    268       2.5733      2.00000
    269       6.4171      0.00000
    270       6.8804      0.00000
 k-point     4 :       0.5000    0.5000    0.0000
  band No.  band energies     occupation
    267       2.2234      2.00000
    268       2.8357      2.00000
    269       6.4824      0.00000
    270       6.8019      0.00000
 k-point     5 :       0.3333    0.3333    0.5000
  band No.  band energies     occupation
    267       2.2113      2.00000
    268       2.7782      2.00000
    269       6.2694      0.00000
    270       6.4332      0.00000
```

The valence top lies at (0.5, 0.5, 0) and the conduction bottom at Γ, so the gap is 5.7701 − 2.8357 = 2.934 eV. Among these points the least direct gap is 3.178 eV, at Γ. At the same settings the hybrid thus changes the gap by +0.639 eV. Those settings, with no rVV10, a lower cutoff and fewer points, take the gap from r²SCAN+rVV10's 2.314 to 2.295 eV, which no error bar here covers. Against the gap of the spectrum's own bands, HSE06's lies 2.9344 − 2.3137 = 0.6207 eV higher. Moving all their empty levels up by that puts their least direct gap at 2.474 + 0.621 = 3.09 eV.

For an error bar both were run again on a 1×1×1 mesh. First r²SCAN, then HSE06:

```
 k-point     2 :       0.3333    0.3333    0.5000
  band No.  band energies     occupation
    267       2.6999      2.00000
    268       3.1421      1.92013
    269       5.9923      0.00000
    270       6.1466      0.00000
 k-point     1 :       0.0000    0.0000    0.0000
  band No.  band energies     occupation
    267       2.6073      2.00000
    268       2.9861      2.00000
    269       5.5135      0.00000
    270       5.8396      0.00000
```

```
 k-point     2 :       0.3333    0.3333    0.5000
  band No.  band energies     occupation
    267       2.2047      2.00000
    268       2.7721      2.00000
    269       6.2820      0.00000
    270       6.4469      0.00000
 k-point     1 :       0.0000    0.0000    0.0000
  band No.  band energies     occupation
    267       2.0686      2.00000
    268       2.5614      2.00000
    269       5.8013      0.00000
    270       6.1197      0.00000
```

Here the gaps are 5.5135 − 3.1421 = 2.371 eV and 5.8013 − 2.7721 = 3.029 eV, so the hybrid's change is +0.658 eV. HSE06's gaps on the two meshes differ by |2.9344 − 3.0292| = 0.0948 eV.

Heavy atoms' orbitals make up part of the band edges, so r²SCAN was also run with spinors and spin–orbit coupling, self-consistently on a 2×2×1 mesh with the band edges' own points added. Without the coupling it gave edges that are already printed above. These are the edges with it, where each level holds one electron.

```
 k-point     4 :       0.5000    0.5000    0.0000
  band No.  band energies     occupation
    533       2.7788      1.00000
    534       2.7788      1.00000
    535       3.2860      1.00000
    536       3.2860      1.00000
    537       6.1485      0.00000
    538       6.1485      0.00000
    539       6.4749      0.00000
    540       6.4749      0.00000
 k-point     1 :       0.0000    0.0000    0.0000
  band No.  band energies     occupation
    533       2.7345      1.00000
    534       2.7345      1.00000
    535       3.0549      1.00000
    536       3.0549      1.00000
    537       5.5065      0.00000
    538       5.5066      0.00000
    539       5.8184      0.00000
    540       5.8184      0.00000
```

The gap goes from 5.5071 − 3.2120 = 2.295 eV to 5.5065 − 3.2860 = 2.220 eV, a change of -0.075 eV. Added to HSE06's gap, that gives 2.86 eV. The spectrum below leaves the coupling out.

#### Which transitions are allowed

A transition's oscillator strength along an axis is f = ΔE |r|² / (ħ²/2m), with r the dipole between its two states, read from VASP's file WAVEDER. It is added up over degenerate levels, for one spin. ħ²/2m is 3.810 eV Å². Here and below, physical constants are CODATA's. V1 is the highest filled band and C1 the lowest empty one. Here a transition counts as allowed if f reaches 0.05 along some axis, as forbidden if it stays under 0.001, and as weak in between. These are the lowest at the points of the further run, among those from at most the 11 highest filled bands to at most the 7 lowest empty ones, with r²SCAN+rVV10's own energies.

At Γ:

| ΔE (eV) | From | To | r² along x, y, z (Å²) | f along x | f along y | f along z | Kind |
| --- | --- | --- | --- | --- | --- | --- | --- |
| 2.474 | V1 (O p 39%, Tl s 35% and Au d 16%) | C1 (O p 31%, Sb s 26% and O s 16%) | 0.0330, 0.0266, 0.0476 | 0.0214 | 0.0172 | 0.0309 | weak |
| 2.803 | V1 (O p 39%, Tl s 35% and Au d 16%) | C2 (O p 38%, Sb s 35% and O s 17%) | 0.0052, 0.0017, 0.0074 | 0.0039 | 0.0013 | 0.0054 | weak |
| 2.860 | V2 (Au d 39%, O p 35% and Tl s 11%) | C1 (O p 31%, Sb s 26% and O s 16%) | 0.0104, 0.0148, 0.0032 | 0.0078 | 0.0111 | 0.0024 | weak |
| 3.002 | V3 (O p 50%, Tl s 22% and Au d 15%) | C1 (O p 31%, Sb s 26% and O s 16%) | 0.0011, 0.0025, 0.0012 | 0.0008 | 0.0020 | 0.0010 | weak |
| 3.061 | V4 (Au d 53% and O p 40%) | C1 (O p 31%, Sb s 26% and O s 16%) | 0.0000, 0.0003, 0.0001 | 0.0000 | 0.0003 | 0.0001 | forbidden |
| 3.189 | V2 (Au d 39%, O p 35% and Tl s 11%) | C2 (O p 38%, Sb s 35% and O s 17%) | 0.0067, 0.0010, 0.0778 | 0.0056 | 0.0008 | 0.0651 | allowed |
| 3.291 | V5 (Au d 53% and O p 43%) | C1 (O p 31%, Sb s 26% and O s 16%) | 0.0011, 0.0000, 0.0044 | 0.0010 | 0.0000 | 0.0038 | weak |
| 3.331 | V3 (O p 50%, Tl s 22% and Au d 15%) | C2 (O p 38%, Sb s 35% and O s 17%) | 0.0221, 0.0066, 0.3408 | 0.0193 | 0.0058 | 0.2979 | allowed |
| 3.390 | V4 (Au d 53% and O p 40%) | C2 (O p 38%, Sb s 35% and O s 17%) | 0.0564, 0.0002, 0.0558 | 0.0502 | 0.0001 | 0.0496 | allowed |
| 3.401 | V6 (Au d 55% and O p 40%) | C1 (O p 31%, Sb s 26% and O s 16%) | 0.0009, 0.0001, 0.0008 | 0.0008 | 0.0001 | 0.0007 | forbidden |
| 3.547 | V7 (O p 59% and Au d 32%) | C1 (O p 31%, Sb s 26% and O s 16%) | 0.0004, 0.0000, 0.0005 | 0.0004 | 0.0000 | 0.0005 | forbidden |
| 3.579 | V8 (O p 52% and Au d 42%) | C1 (O p 31%, Sb s 26% and O s 16%) | 0.0000, 0.0001, 0.0000 | 0.0000 | 0.0001 | 0.0000 | forbidden |

At (0.333, 0.333, 0.5):

| ΔE (eV) | From | To | r² along x, y, z (Å²) | f along x | f along y | f along z | Kind |
| --- | --- | --- | --- | --- | --- | --- | --- |
| 2.797 | V1 (Tl s 32%, O p 29% and Au d 28%) | C1 (O p 37%, Sb s 28% and O s 15%) | 0.0181, 0.0193, 0.0868 | 0.0133 | 0.0142 | 0.0637 | allowed |
| 2.953 | V1 (Tl s 32%, O p 29% and Au d 28%) | C2 (O p 40%, Sb s 30% and O s 14%) | 0.0107, 0.0037, 0.0307 | 0.0083 | 0.0028 | 0.0238 | weak |
| 3.245 | V2 (O p 48%, Tl s 25% and Au d 16%) | C1 (O p 37%, Sb s 28% and O s 15%) | 0.0677, 0.0202, 0.1551 | 0.0577 | 0.0172 | 0.1321 | allowed |
| 3.401 | V2 (O p 48%, Tl s 25% and Au d 16%) | C2 (O p 40%, Sb s 30% and O s 14%) | 0.0087, 0.0024, 0.1848 | 0.0078 | 0.0021 | 0.1650 | allowed |
| 3.499 | V3 (O p 52%, Au d 20% and Tl s 14%) | C1 (O p 37%, Sb s 28% and O s 15%) | 0.0521, 0.0183, 0.1237 | 0.0479 | 0.0168 | 0.1136 | allowed |
| 3.536 | V1 (Tl s 32%, O p 29% and Au d 28%) | C3 (O p 39%, Sb s 25% and O s 12%) | 0.0970, 0.0449, 0.0024 | 0.0900 | 0.0416 | 0.0023 | allowed |
| 3.563 | V4 (Au d 57% and O p 39%) | C1 (O p 37%, Sb s 28% and O s 15%) | 0.0043, 0.0014, 0.0001 | 0.0040 | 0.0013 | 0.0001 | weak |
| 3.655 | V3 (O p 52%, Au d 20% and Tl s 14%) | C2 (O p 40%, Sb s 30% and O s 14%) | 0.0309, 0.0038, 0.1196 | 0.0297 | 0.0036 | 0.1148 | allowed |
| 3.719 | V4 (Au d 57% and O p 39%) | C2 (O p 40%, Sb s 30% and O s 14%) | 0.0141, 0.0022, 0.0028 | 0.0138 | 0.0022 | 0.0027 | weak |
| 3.742 | V5 (Au d 50% and O p 46%) | C1 (O p 37%, Sb s 28% and O s 15%) | 0.0008, 0.0083, 0.0027 | 0.0008 | 0.0082 | 0.0026 | weak |
| 3.774 | V1 (Tl s 32%, O p 29% and Au d 28%) | C4 (O p 41%, Sb s 26% and O s 10%) | 0.1532, 0.1765, 0.0347 | 0.1517 | 0.1748 | 0.0344 | allowed |
| 3.884 | V6 (Au d 54% and O p 41%) | C1 (O p 37%, Sb s 28% and O s 15%) | 0.0013, 0.0171, 0.0013 | 0.0013 | 0.0174 | 0.0013 | weak |

The lowest transition, at Γ, goes from O p 39%, Tl s 35% and Au d 16% to O p 31%, Sb s 26% and O s 16%. It is weak, with f = 0.031 along z. The lowest allowed one at the points listed lies 0.323 eV higher, at (0.333, 0.333, 0.5).

#### The spectrum

These are rows of VASP's imaginary part, every 0.1 eV and then every 0.5, on the 3×3×2 mesh, from just under the gap, before any shift.

```
  frequency dependent IMAGINARY DIELECTRIC FUNCTION (independent particle, no local field effects) density-density
     E(ev)      X         Y         Z
    2.200000    0.000007    0.000006    0.000011
    2.300000    0.000641    0.000501    0.001039
    2.400000    0.007901    0.006012    0.013934
    2.500000    0.013673    0.009985    0.027423
    2.600000    0.005992    0.007752    0.012179
    2.700000    0.020154    0.045848    0.054201
    2.800000    0.041724    0.089473    0.215104
    2.900000    0.093952    0.173523    0.383451
    3.000000    0.182211    0.293237    0.425087
    3.100000    0.227013    0.278118    0.380476
    3.200000    0.196574    0.265411    0.599103
    3.300000    0.185547    0.390624    0.597505
    3.400000    0.399547    0.663751    0.750400
    3.500000    0.532851    0.653708    0.869295
    3.600000    0.581094    0.453871    0.938275
    3.700000    0.901613    0.793129    0.736250
    3.800000    0.793211    1.281837    0.627956
    3.900000    0.695502    1.172603    0.534874
    4.000000    0.933515    1.373144    0.641399
    4.100000    1.732760    1.934172    0.670445
    4.200000    2.522134    2.301408    0.604577
    4.300000    2.711470    2.089545    0.872357
    4.400000    2.841191    1.907564    0.882019
    4.500000    3.732656    2.240397    0.900582
    4.600000    2.663885    2.005759    0.944407
    4.700000    2.293111    2.049788    0.874856
    4.800000    2.808862    2.326227    0.940229
    4.900000    3.082527    2.211065    1.093432
    5.000000    2.651977    2.336324    1.360207
    5.100000    2.826786    2.476607    1.711801
    5.200000    3.083277    2.530939    2.124657
    5.300000    2.743915    2.415406    2.519775
    5.400000    2.292979    2.223643    2.710093
    5.500000    2.215782    2.333984    2.916449
    5.600000    2.702879    2.354036    3.172047
    5.700000    2.560716    2.248967    3.337441
    5.800000    2.258531    2.340133    3.257433
    5.900000    2.248752    2.279127    3.327365
    6.000000    2.091450    2.066218    3.294409
    6.100000    1.852454    2.011612    3.293875
    6.200000    1.776962    1.802283    3.247949
    6.300000    1.727456    1.611803    3.006265
    6.400000    1.503733    1.609151    2.928457
    6.500000    1.423403    1.705521    2.869990
    6.600000    1.412477    1.774184    2.783196
    6.700000    1.376828    1.813299    2.757627
    6.800000    1.322089    1.787565    2.677678
    6.900000    1.336953    1.635362    2.520715
    7.000000    1.293314    1.375940    2.389909
    7.100000    1.314161    1.353144    2.348133
    7.200000    1.490769    1.609932    2.459665
    7.300000    1.629115    1.792996    2.423420
    7.400000    1.601541    1.984741    2.424405
    7.500000    1.819815    2.141373    2.201671
    7.600000    2.274127    2.424119    2.073542
    7.700000    2.282161    2.612228    2.107528
    7.800000    2.220276    2.541968    1.828386
    7.900000    2.507872    2.610375    1.761548
    8.000000    2.811532    2.756312    1.941938
    8.100000    3.115653    2.843072    1.984212
    8.200000    2.851772    2.791961    2.083839
    8.300000    2.470586    2.525779    2.007331
    8.400000    2.487371    2.479131    1.968731
    8.500000    2.557612    2.757094    1.933231
    8.600000    2.679892    3.016163    2.034895
    8.700000    3.125403    3.288615    2.407972
    8.800000    3.685825    3.738718    2.734684
    8.900000    3.982366    3.860080    3.172849
    9.000000    4.168009    3.986962    3.454966
    9.100000    4.030172    4.146986    3.679753
    9.200000    4.109472    4.241550    3.804289
    9.300000    4.275612    4.050855    3.824044
    9.400000    4.237689    4.005079    3.680720
    9.500000    4.023903    4.012404    3.454263
    9.600000    4.036915    4.077278    3.154611
    9.700000    4.164792    4.162543    3.026307
    9.800000    4.244424    4.415662    3.063546
    9.900000    4.147963    4.464127    2.969462
   10.000000    4.192604    4.407275    2.867294
   10.100000    4.337609    4.178333    2.879929
   10.200000    4.246445    4.003054    2.771213
   10.300000    3.945736    3.893103    2.723876
   10.400000    3.536774    3.555405    2.744859
   10.500000    3.039957    3.177253    2.769255
   10.600000    2.879638    2.935757    3.001303
   10.700000    2.688565    2.647492    3.331858
   10.800000    2.530526    2.468728    3.480409
   10.900000    2.456186    2.327222    3.362680
   11.000000    2.432609    2.264581    3.796061
   11.100000    2.303015    2.231604    3.873346
   11.200000    2.180330    2.144013    3.739352
   11.300000    2.139133    2.089476    3.481940
   11.400000    2.182406    2.040144    3.556242
   11.500000    2.207066    2.041983    3.533021
   11.600000    2.122424    2.172491    2.961296
   11.700000    2.063803    2.193655    2.563481
   11.800000    2.044399    2.123744    2.383299
   11.900000    2.060792    2.043288    2.246392
   12.000000    2.112632    2.005436    2.205685
   12.100000    2.091427    2.014655    2.287618
   12.200000    2.065059    2.038586    2.373467
   12.300000    2.050389    2.138308    2.417191
   12.400000    2.062748    2.185337    2.473324
   12.500000    2.046544    2.161383    2.478939
   13.000000    1.723316    1.806405    1.979171
   13.500000    1.614003    1.679861    1.777127
   14.000000    1.681311    1.666461    1.553490
   14.500000    1.701523    1.646995    1.513222
   15.000000    1.847158    1.850602    1.455740
   15.500000    1.610020    1.560189    1.451578
   16.000000    1.472327    1.465512    1.323530
   16.500000    1.349711    1.347693    1.256996
   17.000000    1.227260    1.180026    1.199553
   17.500000    1.129235    1.137131    1.198717
   18.000000    1.247375    1.235596    1.163704
   18.500000    1.257855    1.286413    1.313127
   19.000000    1.269531    1.303108    1.263007
   19.500000    1.304551    1.307653    1.255500
   20.000000    1.693451    1.781877    1.319661
   20.500000    1.812570    1.832765    1.360605
   21.000000    1.373053    1.381753    1.135168
   21.500000    1.374884    1.339581    1.360912
   22.000000    1.197160    1.163389    1.399720
   22.500000    1.251156    1.188220    1.308768
   23.000000    1.263528    1.187242    1.454892
   23.500000    0.913845    0.871184    1.427602
   24.000000    1.005098    0.987310    1.357920
```

Every transition under 30 eV was moved up by the 0.621 eV that brings the gap to HSE06's, with its dipole kept, and ε₁ was found again. That takes the mean static permittivity from 3.60 to 3.42, with principal values from 3.37 to 3.45.

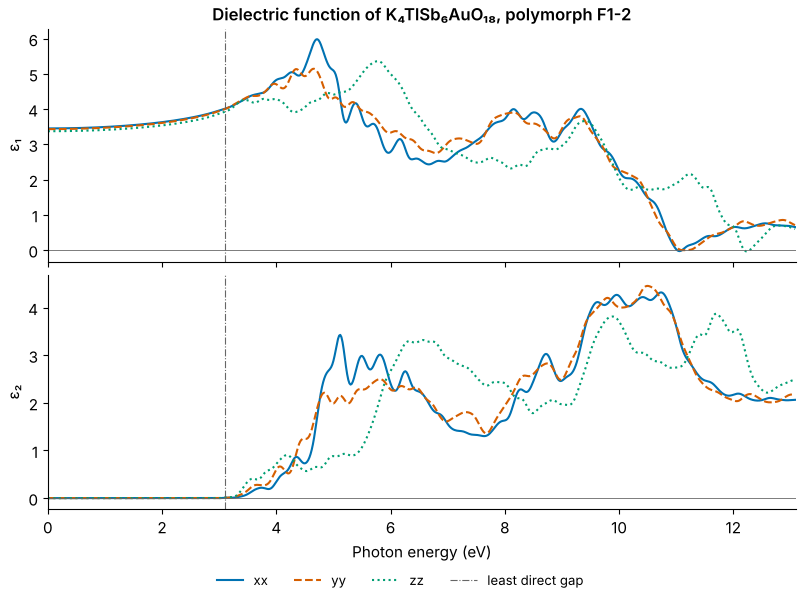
The real (top) and imaginary (bottom) diagonal parts of the dielectric tensor from independent transitions in r²SCAN+rVV10, moved up by 0.62 eV to HSE06's gap, smoothed by 0.05 eV.

The table gives the tensor that results, in the axes above, each value as a mean over 0.02 eV. The complex index is n + ik = √ε, the absorption coefficient is α = 4πk/λ, and the reflectance face on is |(√ε − 1)/(√ε + 1)|². In the table n, k and α are those of the mean of the tensor's diagonal, and R is the mean over its three principal polarisations.

| Energy (eV) | ε₁ xx | ε₁ yy | ε₁ zz | ε₁ xy | ε₁ xz | ε₁ yz | ε₂ xx | ε₂ yy | ε₂ zz | ε₂ xy | ε₂ xz | ε₂ yz | n | k | α (1/µm) | R (%) |
| --- | --- | --- | --- | --- | --- | --- | --- | --- | --- | --- | --- | --- | --- | --- | --- | --- |
| 0.0 | 3.45 | 3.43 | 3.37 | 0.01 | -0.01 | 0.00 | 0.00 | 0.00 | 0.00 | 0.00 | 0.00 | 0.00 | 1.849 | 0.000 | 0.00 | 8.9 |
| 0.5 | 3.46 | 3.44 | 3.38 | 0.01 | -0.01 | 0.00 | 0.00 | 0.00 | 0.00 | 0.00 | 0.00 | 0.00 | 1.852 | 0.000 | 0.00 | 8.9 |
| 1.0 | 3.49 | 3.47 | 3.41 | 0.01 | -0.01 | 0.00 | 0.00 | 0.00 | 0.00 | 0.00 | 0.00 | 0.00 | 1.860 | 0.000 | 0.00 | 9.0 |
| 1.5 | 3.55 | 3.53 | 3.46 | 0.01 | -0.01 | 0.00 | 0.00 | 0.00 | 0.00 | 0.00 | 0.00 | 0.00 | 1.874 | 0.000 | 0.00 | 9.2 |
| 2.0 | 3.63 | 3.61 | 3.54 | 0.01 | -0.01 | 0.00 | 0.00 | 0.00 | 0.00 | 0.00 | 0.00 | 0.00 | 1.895 | 0.000 | 0.00 | 9.6 |
| 2.1 | 3.65 | 3.63 | 3.56 | 0.01 | -0.01 | 0.00 | 0.00 | 0.00 | 0.00 | 0.00 | 0.00 | 0.00 | 1.901 | 0.000 | 0.00 | 9.6 |
| 2.2 | 3.68 | 3.65 | 3.58 | 0.01 | -0.01 | 0.00 | 0.00 | 0.00 | 0.00 | 0.00 | 0.00 | 0.00 | 1.907 | 0.000 | 0.00 | 9.7 |
| 2.3 | 3.70 | 3.68 | 3.60 | 0.01 | -0.01 | 0.00 | 0.00 | 0.00 | 0.00 | 0.00 | 0.00 | 0.00 | 1.913 | 0.000 | 0.00 | 9.8 |
| 2.4 | 3.73 | 3.71 | 3.63 | 0.01 | -0.01 | 0.00 | 0.00 | 0.00 | 0.00 | 0.00 | 0.00 | 0.00 | 1.920 | 0.000 | 0.00 | 9.9 |
| 2.5 | 3.76 | 3.74 | 3.66 | 0.01 | -0.01 | 0.00 | 0.00 | 0.00 | 0.00 | 0.00 | 0.00 | 0.00 | 1.928 | 0.000 | 0.00 | 10.0 |
| 2.6 | 3.79 | 3.77 | 3.69 | 0.01 | -0.01 | 0.00 | 0.00 | 0.00 | 0.00 | 0.00 | 0.00 | 0.00 | 1.936 | 0.000 | 0.00 | 10.2 |
| 2.7 | 3.82 | 3.80 | 3.72 | 0.01 | -0.01 | 0.00 | 0.00 | 0.00 | 0.00 | 0.00 | 0.00 | 0.00 | 1.945 | 0.000 | 0.00 | 10.3 |
| 2.8 | 3.86 | 3.85 | 3.77 | 0.01 | -0.02 | 0.00 | 0.00 | 0.00 | 0.00 | 0.00 | 0.00 | 0.00 | 1.956 | 0.000 | 0.00 | 10.5 |
| 2.9 | 3.91 | 3.89 | 3.81 | 0.02 | -0.02 | -0.01 | 0.00 | 0.00 | 0.00 | 0.00 | 0.00 | 0.00 | 1.968 | 0.000 | 0.00 | 10.6 |
| 3.0 | 3.96 | 3.95 | 3.87 | 0.02 | -0.03 | -0.01 | 0.00 | 0.00 | 0.00 | 0.00 | 0.00 | 0.00 | 1.982 | 0.000 | 0.00 | 10.8 |
| 3.1 | 4.01 | 4.00 | 3.92 | 0.02 | -0.02 | -0.01 | 0.01 | 0.01 | 0.03 | 0.01 | -0.01 | -0.01 | 1.995 | 0.004 | 0.14 | 11.0 |
| 3.2 | 4.07 | 4.07 | 3.99 | 0.02 | -0.02 | -0.02 | 0.01 | 0.01 | 0.01 | 0.01 | 0.00 | -0.01 | 2.011 | 0.002 | 0.08 | 11.3 |
| 3.3 | 4.15 | 4.18 | 4.14 | 0.03 | -0.04 | -0.04 | 0.01 | 0.03 | 0.04 | 0.02 | -0.02 | -0.02 | 2.038 | 0.007 | 0.23 | 11.7 |
| 3.4 | 4.23 | 4.26 | 4.27 | 0.00 | -0.03 | -0.01 | 0.04 | 0.09 | 0.19 | 0.03 | -0.05 | -0.06 | 2.062 | 0.025 | 0.86 | 12.0 |
| 3.5 | 4.34 | 4.36 | 4.26 | -0.02 | 0.01 | 0.01 | 0.08 | 0.16 | 0.36 | 0.01 | -0.05 | -0.04 | 2.079 | 0.047 | 1.68 | 12.3 |
| 3.6 | 4.41 | 4.38 | 4.16 | 0.00 | 0.02 | 0.00 | 0.17 | 0.28 | 0.43 | -0.02 | -0.02 | -0.05 | 2.079 | 0.070 | 2.57 | 12.3 |
| 3.7 | 4.44 | 4.38 | 4.24 | 0.02 | 0.04 | 0.04 | 0.22 | 0.28 | 0.36 | -0.02 | 0.00 | -0.08 | 2.087 | 0.068 | 2.55 | 12.4 |
| 3.8 | 4.47 | 4.48 | 4.31 | 0.03 | 0.03 | 0.07 | 0.21 | 0.26 | 0.57 | -0.02 | 0.06 | 0.00 | 2.104 | 0.083 | 3.19 | 12.7 |
| 3.9 | 4.65 | 4.68 | 4.25 | 0.02 | -0.06 | 0.01 | 0.17 | 0.34 | 0.58 | -0.05 | 0.07 | 0.00 | 2.129 | 0.085 | 3.35 | 13.1 |
| 4.0 | 4.86 | 4.74 | 4.30 | 0.15 | -0.08 | 0.04 | 0.35 | 0.63 | 0.73 | -0.09 | -0.01 | 0.00 | 2.156 | 0.133 | 5.38 | 13.6 |
| 4.1 | 4.87 | 4.55 | 4.21 | 0.23 | -0.07 | -0.04 | 0.51 | 0.68 | 0.84 | 0.11 | 0.01 | 0.04 | 2.138 | 0.159 | 6.59 | 13.4 |
| 4.2 | 4.98 | 4.68 | 4.04 | 0.11 | -0.15 | -0.07 | 0.55 | 0.47 | 0.94 | 0.16 | -0.05 | -0.07 | 2.143 | 0.152 | 6.48 | 13.4 |
| 4.3 | 5.09 | 5.14 | 3.89 | 0.14 | -0.07 | -0.01 | 0.85 | 0.66 | 0.77 | 0.24 | -0.18 | -0.11 | 2.176 | 0.175 | 7.64 | 13.9 |
| 4.4 | 4.88 | 5.11 | 3.95 | -0.07 | 0.08 | 0.03 | 0.85 | 1.21 | 0.65 | 0.41 | -0.16 | -0.16 | 2.166 | 0.209 | 9.33 | 14.0 |
| 4.5 | 5.17 | 4.86 | 4.04 | -0.33 | 0.14 | 0.15 | 0.69 | 1.24 | 0.55 | 0.20 | -0.02 | -0.13 | 2.174 | 0.190 | 8.67 | 14.0 |
| 4.6 | 5.63 | 5.13 | 4.22 | -0.22 | 0.02 | 0.17 | 0.87 | 1.30 | 0.60 | -0.08 | 0.09 | -0.03 | 2.244 | 0.205 | 9.58 | 15.0 |
| 4.7 | 6.09 | 5.15 | 4.23 | 0.07 | -0.08 | 0.12 | 1.54 | 1.83 | 0.68 | 0.03 | 0.02 | 0.02 | 2.290 | 0.295 | 14.06 | 16.0 |
| 4.8 | 5.76 | 4.78 | 4.34 | -0.11 | -0.10 | 0.09 | 2.41 | 2.23 | 0.61 | 0.36 | -0.04 | -0.02 | 2.260 | 0.388 | 18.85 | 16.2 |
| 4.9 | 5.25 | 4.26 | 4.50 | -0.56 | -0.07 | 0.21 | 2.70 | 2.17 | 0.82 | 0.31 | -0.13 | -0.02 | 2.204 | 0.431 | 21.39 | 15.9 |
| 5.0 | 5.14 | 4.34 | 4.38 | -0.80 | 0.02 | 0.18 | 2.75 | 1.90 | 0.89 | -0.35 | -0.16 | 0.17 | 2.190 | 0.422 | 21.38 | 15.4 |
| 5.1 | 4.63 | 4.28 | 4.48 | -0.09 | 0.11 | 0.02 | 3.64 | 2.21 | 0.88 | -0.77 | -0.10 | 0.17 | 2.175 | 0.516 | 26.65 | 16.3 |
| 5.2 | 3.38 | 3.99 | 4.48 | 0.27 | 0.09 | -0.03 | 2.92 | 2.04 | 0.95 | -0.27 | 0.01 | 0.08 | 2.045 | 0.482 | 25.39 | 14.6 |
| 5.3 | 3.97 | 4.22 | 4.57 | 0.05 | 0.01 | 0.02 | 2.24 | 1.97 | 0.88 | -0.12 | 0.02 | 0.01 | 2.102 | 0.404 | 21.68 | 14.4 |
| 5.4 | 4.27 | 4.15 | 4.78 | 0.07 | -0.02 | 0.07 | 2.71 | 2.29 | 0.92 | -0.17 | -0.03 | 0.04 | 2.148 | 0.459 | 25.14 | 15.5 |
| 5.5 | 3.74 | 3.93 | 5.02 | 0.06 | 0.00 | 0.04 | 3.10 | 2.27 | 1.05 | -0.14 | -0.05 | 0.08 | 2.118 | 0.506 | 28.19 | 15.7 |
| 5.6 | 3.44 | 3.93 | 5.21 | 0.09 | -0.01 | 0.03 | 2.68 | 2.31 | 1.31 | -0.19 | -0.07 | 0.04 | 2.108 | 0.499 | 28.31 | 15.4 |
| 5.7 | 3.65 | 3.81 | 5.33 | 0.18 | -0.01 | 0.05 | 2.74 | 2.44 | 1.63 | -0.15 | -0.11 | 0.09 | 2.132 | 0.532 | 30.72 | 15.9 |
| 5.8 | 3.34 | 3.62 | 5.38 | 0.21 | 0.08 | -0.04 | 3.09 | 2.52 | 2.02 | -0.06 | -0.17 | 0.08 | 2.116 | 0.600 | 35.29 | 16.4 |
| 5.9 | 2.79 | 3.37 | 5.23 | 0.16 | 0.19 | 0.00 | 2.86 | 2.46 | 2.46 | 0.02 | -0.10 | 0.00 | 2.048 | 0.633 | 37.84 | 15.9 |
| 6.0 | 2.74 | 3.31 | 4.99 | 0.11 | 0.21 | 0.04 | 2.37 | 2.25 | 2.66 | 0.01 | 0.05 | 0.04 | 2.011 | 0.603 | 36.67 | 14.8 |
| 6.1 | 3.06 | 3.41 | 4.84 | 0.15 | 0.04 | 0.01 | 2.18 | 2.28 | 2.89 | -0.02 | 0.17 | 0.05 | 2.033 | 0.603 | 37.29 | 14.9 |
| 6.2 | 3.22 | 3.25 | 4.62 | 0.19 | -0.11 | 0.02 | 2.60 | 2.38 | 3.15 | 0.11 | 0.02 | -0.01 | 2.035 | 0.666 | 41.86 | 15.6 |
| 6.3 | 2.60 | 3.14 | 4.24 | 0.00 | -0.02 | 0.13 | 2.66 | 2.27 | 3.32 | 0.17 | -0.10 | 0.02 | 1.955 | 0.704 | 44.94 | 15.2 |
| 6.4 | 2.59 | 3.14 | 3.94 | -0.07 | 0.02 | 0.10 | 2.26 | 2.32 | 3.25 | 0.03 | -0.12 | 0.14 | 1.919 | 0.680 | 44.08 | 14.5 |
| 6.5 | 2.59 | 2.90 | 3.81 | 0.02 | 0.12 | 0.03 | 2.25 | 2.31 | 3.29 | -0.09 | -0.15 | 0.14 | 1.893 | 0.692 | 45.57 | 14.3 |
| 6.6 | 2.46 | 2.81 | 3.52 | 0.17 | 0.23 | 0.04 | 2.14 | 2.09 | 3.33 | 0.01 | -0.07 | 0.15 | 1.843 | 0.684 | 45.76 | 13.7 |
| 6.7 | 2.42 | 2.82 | 3.37 | 0.08 | 0.21 | -0.07 | 1.91 | 2.03 | 3.27 | 0.17 | 0.11 | 0.23 | 1.818 | 0.661 | 44.89 | 13.0 |
| 6.8 | 2.54 | 2.72 | 3.08 | -0.09 | 0.04 | -0.19 | 1.78 | 1.85 | 3.29 | 0.10 | 0.10 | 0.07 | 1.788 | 0.645 | 44.45 | 12.6 |
| 6.9 | 2.51 | 2.84 | 2.87 | -0.06 | 0.06 | -0.06 | 1.76 | 1.64 | 3.05 | -0.01 | 0.01 | -0.03 | 1.765 | 0.610 | 42.63 | 12.0 |
| 7.0 | 2.53 | 3.06 | 2.87 | -0.05 | 0.11 | -0.03 | 1.54 | 1.59 | 2.94 | -0.04 | 0.00 | 0.02 | 1.773 | 0.571 | 40.48 | 11.6 |
| 7.1 | 2.69 | 3.15 | 2.77 | 0.03 | 0.16 | -0.03 | 1.43 | 1.70 | 2.88 | -0.09 | 0.08 | 0.00 | 1.784 | 0.561 | 40.40 | 11.7 |
| 7.2 | 2.82 | 3.18 | 2.72 | 0.06 | 0.10 | 0.04 | 1.41 | 1.75 | 2.80 | -0.04 | 0.13 | -0.03 | 1.793 | 0.554 | 40.44 | 11.7 |
| 7.3 | 2.88 | 3.14 | 2.66 | 0.08 | 0.09 | 0.13 | 1.40 | 1.82 | 2.77 | -0.05 | 0.13 | 0.08 | 1.789 | 0.557 | 41.22 | 11.7 |
| 7.4 | 2.98 | 3.07 | 2.53 | 0.12 | 0.04 | 0.05 | 1.33 | 1.79 | 2.70 | -0.01 | 0.21 | 0.21 | 1.778 | 0.545 | 40.89 | 11.6 |
| 7.5 | 3.10 | 2.99 | 2.48 | 0.14 | -0.08 | -0.11 | 1.33 | 1.68 | 2.54 | 0.05 | 0.18 | 0.23 | 1.769 | 0.523 | 39.77 | 11.3 |
| 7.6 | 3.21 | 3.09 | 2.49 | 0.09 | -0.13 | -0.19 | 1.30 | 1.42 | 2.42 | 0.10 | 0.09 | 0.10 | 1.779 | 0.481 | 37.07 | 11.0 |
| 7.7 | 3.41 | 3.46 | 2.61 | 0.04 | -0.08 | -0.16 | 1.30 | 1.33 | 2.33 | 0.10 | -0.01 | 0.02 | 1.834 | 0.451 | 35.20 | 11.3 |
| 7.8 | 3.59 | 3.74 | 2.61 | 0.02 | 0.01 | -0.10 | 1.44 | 1.56 | 2.46 | 0.09 | 0.02 | -0.02 | 1.883 | 0.484 | 38.23 | 12.3 |
| 7.9 | 3.65 | 3.80 | 2.52 | 0.00 | -0.05 | -0.04 | 1.60 | 1.76 | 2.42 | 0.09 | 0.08 | 0.04 | 1.893 | 0.509 | 40.76 | 12.7 |
| 8.0 | 3.69 | 3.87 | 2.43 | -0.01 | -0.08 | -0.14 | 1.62 | 1.94 | 2.45 | 0.06 | 0.01 | 0.09 | 1.899 | 0.527 | 42.74 | 13.0 |
| 8.1 | 3.98 | 3.89 | 2.28 | 0.01 | -0.04 | -0.21 | 1.73 | 2.11 | 2.26 | 0.07 | -0.01 | -0.02 | 1.915 | 0.531 | 43.61 | 13.2 |
| 8.2 | 4.00 | 3.92 | 2.40 | -0.05 | -0.02 | -0.15 | 2.21 | 2.35 | 2.07 | 0.07 | -0.01 | -0.13 | 1.940 | 0.570 | 47.36 | 13.6 |
| 8.3 | 3.68 | 3.73 | 2.42 | -0.05 | -0.03 | -0.04 | 2.31 | 2.59 | 2.13 | -0.01 | 0.01 | -0.14 | 1.912 | 0.613 | 51.55 | 13.7 |
| 8.4 | 3.78 | 3.56 | 2.36 | 0.02 | -0.04 | -0.01 | 2.18 | 2.55 | 1.89 | -0.02 | -0.03 | -0.11 | 1.890 | 0.583 | 49.62 | 13.0 |
| 8.5 | 3.94 | 3.61 | 2.67 | 0.05 | 0.00 | 0.05 | 2.46 | 2.59 | 1.74 | 0.03 | -0.06 | -0.09 | 1.935 | 0.585 | 50.41 | 13.5 |
| 8.6 | 3.87 | 3.54 | 2.84 | 0.02 | 0.07 | 0.08 | 2.76 | 2.75 | 1.91 | 0.04 | -0.03 | -0.02 | 1.954 | 0.633 | 55.17 | 14.3 |
| 8.7 | 3.55 | 3.42 | 2.86 | 0.02 | 0.03 | 0.06 | 3.08 | 2.82 | 1.97 | 0.03 | 0.06 | 0.05 | 1.933 | 0.679 | 59.88 | 14.6 |
| 8.8 | 3.09 | 3.21 | 2.89 | 0.04 | -0.04 | -0.01 | 2.92 | 2.83 | 2.07 | 0.05 | 0.01 | 0.08 | 1.883 | 0.692 | 61.76 | 14.3 |
| 8.9 | 3.07 | 3.14 | 2.83 | 0.01 | 0.00 | -0.06 | 2.53 | 2.58 | 2.03 | 0.06 | -0.04 | 0.04 | 1.850 | 0.642 | 57.95 | 13.3 |
| 9.0 | 3.41 | 3.46 | 2.97 | 0.01 | 0.05 | -0.03 | 2.44 | 2.44 | 1.96 | 0.08 | -0.02 | 0.02 | 1.907 | 0.597 | 54.48 | 13.4 |
| 9.1 | 3.53 | 3.72 | 3.09 | -0.06 | 0.05 | -0.06 | 2.57 | 2.70 | 1.95 | 0.07 | 0.03 | 0.07 | 1.955 | 0.615 | 56.76 | 14.1 |
| 9.2 | 3.76 | 3.74 | 3.40 | -0.05 | 0.03 | -0.13 | 2.64 | 2.98 | 1.99 | -0.07 | 0.05 | 0.01 | 2.008 | 0.631 | 58.82 | 14.9 |
| 9.3 | 4.03 | 3.82 | 3.63 | 0.14 | 0.01 | -0.08 | 3.00 | 3.19 | 2.33 | -0.07 | 0.07 | -0.04 | 2.073 | 0.686 | 64.64 | 16.4 |
| 9.4 | 3.95 | 3.71 | 3.67 | 0.13 | -0.05 | -0.09 | 3.60 | 3.68 | 2.67 | 0.14 | 0.05 | -0.02 | 2.098 | 0.791 | 75.33 | 17.9 |
| 9.5 | 3.61 | 3.38 | 3.64 | 0.00 | -0.04 | -0.09 | 3.93 | 3.84 | 3.09 | 0.10 | -0.01 | -0.07 | 2.074 | 0.872 | 83.99 | 18.8 |
| 9.6 | 3.21 | 3.18 | 3.36 | 0.07 | -0.02 | -0.05 | 4.16 | 3.97 | 3.41 | 0.08 | -0.03 | -0.09 | 2.036 | 0.945 | 91.95 | 19.5 |
| 9.7 | 2.87 | 2.99 | 3.12 | 0.10 | 0.02 | -0.06 | 4.05 | 4.10 | 3.62 | 0.16 | -0.04 | -0.09 | 1.991 | 0.986 | 96.90 | 19.7 |
| 9.8 | 2.80 | 2.64 | 2.77 | -0.03 | 0.08 | 0.01 | 4.07 | 4.25 | 3.79 | 0.31 | 0.00 | -0.15 | 1.951 | 1.034 | 102.72 | 20.2 |
| 9.9 | 2.62 | 2.34 | 2.41 | -0.24 | 0.07 | 0.09 | 4.25 | 4.09 | 3.83 | 0.19 | 0.06 | -0.08 | 1.897 | 1.069 | 107.28 | 20.5 |
| 10.0 | 2.23 | 2.28 | 2.03 | -0.18 | 0.03 | 0.06 | 4.28 | 4.00 | 3.72 | 0.02 | 0.10 | 0.00 | 1.835 | 1.090 | 110.49 | 20.4 |
| 10.1 | 2.02 | 2.20 | 1.79 | -0.12 | -0.06 | 0.01 | 4.06 | 4.00 | 3.50 | 0.05 | 0.10 | -0.02 | 1.782 | 1.082 | 110.73 | 20.0 |
| 10.2 | 2.05 | 2.14 | 1.68 | -0.16 | -0.06 | 0.03 | 4.01 | 4.06 | 3.21 | 0.00 | 0.02 | -0.02 | 1.760 | 1.068 | 110.43 | 19.6 |
| 10.3 | 1.96 | 2.05 | 1.78 | -0.09 | -0.03 | 0.01 | 4.14 | 4.13 | 3.04 | -0.05 | 0.05 | 0.00 | 1.755 | 1.074 | 112.16 | 19.6 |
| 10.4 | 1.73 | 1.90 | 1.81 | -0.02 | -0.06 | 0.02 | 4.24 | 4.38 | 3.07 | -0.01 | 0.02 | -0.01 | 1.748 | 1.115 | 117.49 | 20.4 |
| 10.5 | 1.46 | 1.48 | 1.69 | -0.07 | -0.06 | 0.00 | 4.17 | 4.47 | 3.00 | 0.08 | 0.00 | 0.03 | 1.691 | 1.147 | 122.12 | 20.8 |
| 10.6 | 1.40 | 1.14 | 1.73 | -0.12 | -0.03 | -0.07 | 4.17 | 4.42 | 2.87 | 0.02 | -0.02 | 0.01 | 1.657 | 1.152 | 123.72 | 20.8 |
| 10.7 | 1.14 | 0.76 | 1.75 | -0.12 | -0.05 | -0.06 | 4.33 | 4.25 | 2.88 | -0.01 | 0.02 | -0.11 | 1.617 | 1.182 | 128.16 | 21.5 |
| 10.8 | 0.65 | 0.60 | 1.71 | -0.12 | -0.07 | 0.06 | 4.30 | 4.01 | 2.79 | -0.05 | -0.07 | -0.10 | 1.552 | 1.192 | 130.50 | 21.8 |
| 10.9 | 0.28 | 0.38 | 1.81 | -0.06 | 0.02 | 0.07 | 4.00 | 3.93 | 2.73 | -0.07 | -0.06 | -0.06 | 1.495 | 1.189 | 131.31 | 22.1 |
| 11.0 | -0.01 | 0.07 | 1.89 | -0.06 | 0.02 | 0.12 | 3.64 | 3.64 | 2.75 | -0.03 | -0.01 | -0.03 | 1.423 | 1.174 | 130.89 | 22.4 |
| 11.1 | -0.03 | -0.02 | 2.01 | -0.07 | 0.00 | 0.12 | 3.12 | 3.25 | 2.75 | -0.07 | 0.00 | 0.06 | 1.371 | 1.108 | 124.67 | 21.5 |
| 11.2 | 0.14 | 0.00 | 2.17 | 0.00 | 0.00 | 0.06 | 2.90 | 2.99 | 2.95 | -0.04 | 0.00 | 0.10 | 1.381 | 1.066 | 121.05 | 20.6 |
| 11.3 | 0.16 | 0.02 | 2.14 | -0.06 | -0.01 | -0.01 | 2.73 | 2.70 | 3.25 | 0.01 | 0.00 | 0.08 | 1.373 | 1.054 | 120.69 | 20.4 |
| 11.4 | 0.25 | 0.16 | 1.87 | -0.08 | -0.02 | -0.01 | 2.55 | 2.49 | 3.49 | -0.06 | 0.00 | 0.04 | 1.361 | 1.045 | 120.72 | 19.7 |
| 11.5 | 0.38 | 0.27 | 1.74 | -0.05 | -0.03 | 0.01 | 2.46 | 2.35 | 3.35 | -0.06 | -0.04 | 0.07 | 1.347 | 1.011 | 117.80 | 18.5 |
| 11.6 | 0.41 | 0.39 | 1.83 | -0.04 | 0.01 | -0.04 | 2.45 | 2.27 | 3.68 | -0.08 | -0.06 | 0.09 | 1.381 | 1.015 | 119.31 | 18.4 |
| 11.7 | 0.38 | 0.46 | 1.28 | 0.00 | 0.06 | -0.10 | 2.33 | 2.25 | 3.93 | -0.08 | -0.04 | 0.03 | 1.347 | 1.052 | 124.77 | 18.8 |
| 11.8 | 0.46 | 0.48 | 0.95 | 0.01 | 0.03 | -0.03 | 2.20 | 2.17 | 3.77 | -0.05 | 0.02 | -0.02 | 1.307 | 1.038 | 124.15 | 18.3 |
| 11.9 | 0.57 | 0.58 | 0.68 | -0.02 | 0.01 | -0.03 | 2.14 | 2.09 | 3.54 | -0.05 | -0.03 | 0.03 | 1.279 | 1.013 | 122.21 | 17.5 |
| 12.0 | 0.66 | 0.64 | 0.74 | 0.01 | 0.07 | -0.07 | 2.17 | 2.05 | 3.46 | -0.08 | -0.02 | 0.02 | 1.290 | 0.993 | 120.74 | 16.9 |
| 12.1 | 0.64 | 0.78 | 0.32 | 0.06 | 0.03 | -0.08 | 2.21 | 2.02 | 3.60 | -0.04 | 0.03 | 0.00 | 1.276 | 1.023 | 125.45 | 17.6 |
| 12.2 | 0.61 | 0.83 | -0.08 | 0.04 | 0.04 | -0.09 | 2.14 | 2.15 | 3.11 | 0.00 | 0.00 | -0.05 | 1.217 | 1.014 | 125.39 | 18.0 |
| 12.3 | 0.65 | 0.75 | 0.00 | 0.01 | 0.04 | -0.04 | 2.07 | 2.20 | 2.63 | 0.02 | 0.06 | -0.09 | 1.186 | 0.970 | 120.93 | 17.1 |
| 12.4 | 0.70 | 0.69 | 0.19 | -0.02 | -0.01 | 0.01 | 2.04 | 2.14 | 2.41 | 0.01 | 0.05 | -0.07 | 1.180 | 0.931 | 116.96 | 16.1 |
| 12.5 | 0.75 | 0.69 | 0.34 | -0.03 | -0.01 | 0.02 | 2.05 | 2.06 | 2.27 | -0.03 | 0.01 | -0.04 | 1.183 | 0.898 | 113.82 | 15.2 |
| 12.6 | 0.76 | 0.75 | 0.54 | 0.01 | 0.02 | 0.01 | 2.10 | 2.01 | 2.20 | -0.05 | 0.02 | -0.03 | 1.203 | 0.874 | 111.59 | 14.3 |
| 12.7 | 0.70 | 0.80 | 0.68 | 0.03 | -0.01 | 0.01 | 2.10 | 2.01 | 2.27 | 0.00 | 0.03 | -0.03 | 1.220 | 0.872 | 112.25 | 14.2 |
| 12.8 | 0.70 | 0.84 | 0.70 | 0.00 | -0.01 | 0.01 | 2.07 | 2.03 | 2.36 | 0.02 | 0.01 | -0.04 | 1.231 | 0.875 | 113.54 | 14.3 |
| 12.9 | 0.69 | 0.86 | 0.68 | -0.02 | -0.01 | 0.04 | 2.05 | 2.12 | 2.40 | -0.01 | 0.01 | -0.04 | 1.237 | 0.886 | 115.81 | 14.5 |
| 13.0 | 0.69 | 0.77 | 0.65 | -0.01 | 0.00 | 0.04 | 2.06 | 2.18 | 2.46 | -0.02 | 0.00 | -0.01 | 1.234 | 0.905 | 119.23 | 15.0 |
| 13.5 | 0.53 | 0.54 | 0.07 | 0.00 | 0.01 | -0.04 | 1.79 | 1.86 | 2.27 | 0.00 | 0.06 | 0.01 | 1.093 | 0.903 | 123.52 | 15.9 |
| 14.0 | 0.71 | 0.66 | 0.37 | 0.02 | -0.03 | 0.03 | 1.64 | 1.73 | 1.78 | -0.02 | 0.04 | -0.01 | 1.093 | 0.785 | 111.33 | 12.6 |
| 14.5 | 0.87 | 0.77 | 0.41 | 0.02 | 0.01 | 0.02 | 1.66 | 1.62 | 1.57 | 0.01 | 0.03 | 0.04 | 1.105 | 0.730 | 107.36 | 11.2 |
| 15.0 | 0.85 | 0.82 | 0.45 | 0.01 | -0.04 | -0.01 | 1.66 | 1.61 | 1.57 | 0.01 | 0.02 | -0.02 | 1.111 | 0.726 | 110.42 | 11.0 |
| 15.5 | 0.73 | 0.74 | 0.56 | 0.00 | -0.02 | 0.03 | 1.86 | 1.85 | 1.45 | -0.01 | -0.02 | -0.01 | 1.123 | 0.765 | 120.15 | 11.8 |
| 16.0 | 0.51 | 0.50 | 0.57 | 0.01 | -0.01 | 0.03 | 1.63 | 1.57 | 1.46 | -0.02 | 0.03 | 0.01 | 1.041 | 0.746 | 121.06 | 11.8 |
| 16.5 | 0.50 | 0.55 | 0.49 | -0.01 | 0.00 | -0.01 | 1.49 | 1.47 | 1.39 | 0.02 | 0.00 | 0.04 | 1.014 | 0.716 | 119.78 | 11.2 |
| 17.0 | 0.49 | 0.49 | 0.57 | -0.03 | 0.00 | -0.02 | 1.37 | 1.39 | 1.24 | -0.01 | 0.02 | 0.00 | 0.986 | 0.677 | 116.62 | 10.4 |
| 17.5 | 0.60 | 0.54 | 0.61 | 0.02 | 0.00 | -0.01 | 1.22 | 1.22 | 1.22 | -0.01 | 0.00 | 0.00 | 0.984 | 0.620 | 110.03 | 8.9 |
| 18.0 | 0.64 | 0.65 | 0.65 | 0.01 | 0.00 | -0.05 | 1.14 | 1.16 | 1.22 | -0.02 | -0.02 | -0.01 | 0.996 | 0.588 | 107.25 | 8.0 |
| 18.5 | 0.75 | 0.78 | 0.68 | 0.01 | -0.01 | -0.02 | 1.22 | 1.21 | 1.19 | 0.00 | -0.03 | -0.02 | 1.038 | 0.583 | 109.23 | 7.6 |
| 19.0 | 0.73 | 0.77 | 0.75 | 0.01 | 0.01 | 0.00 | 1.26 | 1.26 | 1.32 | 0.02 | 0.02 | 0.00 | 1.057 | 0.605 | 116.48 | 8.0 |
| 19.5 | 0.78 | 0.81 | 0.66 | -0.02 | -0.01 | 0.00 | 1.24 | 1.25 | 1.24 | -0.01 | 0.01 | -0.02 | 1.049 | 0.593 | 117.23 | 7.8 |
| 20.0 | 0.79 | 0.78 | 0.71 | -0.02 | 0.01 | 0.02 | 1.28 | 1.31 | 1.22 | -0.03 | -0.02 | 0.02 | 1.057 | 0.599 | 121.40 | 7.9 |
| 20.5 | 0.96 | 0.94 | 0.68 | 0.04 | 0.02 | 0.02 | 1.57 | 1.66 | 1.31 | -0.02 | 0.02 | 0.01 | 1.140 | 0.664 | 138.00 | 9.3 |
| 21.0 | 0.58 | 0.52 | 0.58 | 0.03 | -0.03 | -0.01 | 1.73 | 1.74 | 1.36 | 0.00 | 0.01 | 0.01 | 1.064 | 0.755 | 160.71 | 11.9 |
| 21.5 | 0.13 | 0.10 | 0.41 | -0.01 | 0.00 | 0.01 | 1.46 | 1.52 | 1.20 | 0.03 | 0.01 | 0.02 | 0.900 | 0.772 | 168.24 | 14.4 |
| 22.0 | 0.20 | 0.16 | 0.67 | 0.03 | 0.01 | 0.02 | 1.38 | 1.40 | 1.28 | 0.00 | -0.01 | 0.01 | 0.932 | 0.725 | 161.61 | 12.8 |
| 22.5 | 0.17 | 0.15 | 0.43 | 0.01 | 0.01 | -0.01 | 1.17 | 1.14 | 1.46 | 0.03 | -0.02 | 0.01 | 0.874 | 0.717 | 163.60 | 13.5 |
| 23.0 | 0.22 | 0.16 | 0.46 | 0.00 | 0.04 | 0.02 | 1.21 | 1.20 | 1.20 | 0.04 | -0.01 | -0.01 | 0.870 | 0.691 | 161.13 | 12.6 |
| 23.5 | 0.11 | 0.05 | 0.25 | -0.01 | 0.04 | 0.00 | 1.26 | 1.21 | 1.51 | 0.00 | 0.03 | -0.03 | 0.857 | 0.774 | 184.28 | 15.5 |
| 24.0 | -0.02 | -0.02 | 0.19 | 0.00 | -0.01 | 0.03 | 0.91 | 0.84 | 1.41 | -0.03 | 0.06 | -0.01 | 0.744 | 0.708 | 172.33 | 16.8 |
| 24.5 | 0.12 | 0.17 | -0.11 | 0.00 | -0.06 | 0.01 | 0.97 | 0.90 | 1.38 | -0.01 | -0.01 | 0.02 | 0.755 | 0.716 | 177.74 | 15.8 |
| 25.0 | -0.08 | -0.06 | -0.48 | 0.02 | 0.00 | 0.00 | 0.98 | 0.99 | 1.04 | -0.01 | -0.01 | 0.01 | 0.640 | 0.784 | 198.72 | 22.6 |

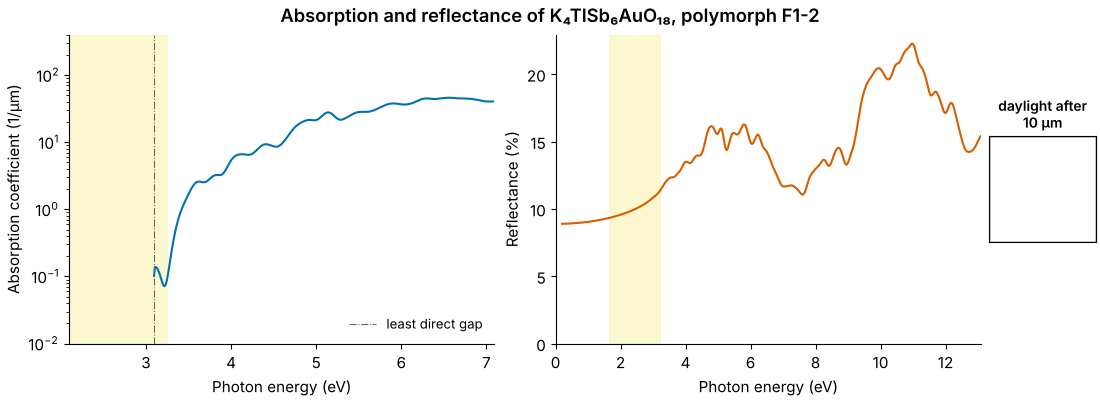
The absorption coefficient of the mean permittivity (left), and the reflectance face on as a mean over polarisations, smoothed by 0.05 eV (middle), moved up by 0.62 eV to HSE06's gap. Yellow marks the visible range. The square is the colour of daylight after 10 µm of the crystal, with no loss to reflection.

Daylight that has passed 10 µm of the crystal has the CIELAB coordinates L* 100, a* 0, b* 0, which is colourless. With no shift it has L* 98, a* -21, b* 85, which is yellow. Daylight and the eye are the CIE's standards, D65 and the observer of 1931. Excitons, which are left out, absorb below the gap, and so could colour it.

These are the most prominent peaks of the mean ε₂ between bands below 13 eV, after smoothing by 0.1 eV. The shares are those of the transitions within 0.25 eV of each, by the shells on which they start and end.

| Energy (eV) | ε₂ | Largest shares |
| --- | --- | --- |
| 6.30 | 2.68 | O p → O p 30% and O p → Sb s 20% |
| 9.88 | 4.02 | O p → O p 19%, O p → Sb p 17% and O p → K d 10% |

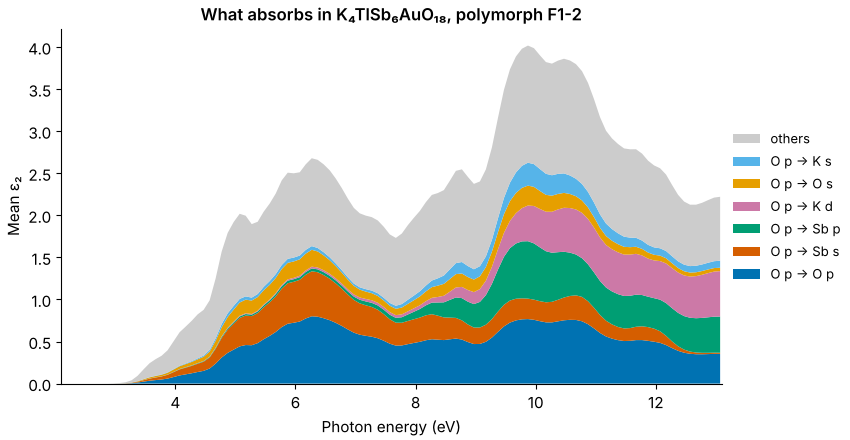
The mean ε₂, moved up by 0.62 eV to HSE06's gap, smoothed by 0.1 eV and split by the shells on which its transitions start and end. The shares are those at the coarser mesh's points, by the states' weights in the atoms' spheres.

#### Energy loss and films

A fast electron loses energy in proportion to −Im(1/ε), which peaks at a plasmon, where ε₁ passes through zero. A peak at which ε₁ stays far from zero comes from transitions between bands, and the main plasmon can lie above the range shown. Local fields, which are left out, move such peaks, and transitions above 30 eV count here only by their static part. The curve is highest near the end of its range, and isn't reliable there, since local fields can damp such a rise strongly and the calculated bands are running out.

A free-standing film of thickness d passes the share |(1 − r²) e^(iδ) / (1 − r² e^(2iδ))|² of the light, with r = (√ε − 1)/(√ε + 1) and δ = 2π √ε d/λ. The table gives it in %, for the mean permittivity.

| Wavelength (nm) | 50 nm | 200 nm | 1000 nm |
| --- | --- | --- | --- |
| 193 | 9.2 | 0.0 | 0.0 |
| 248 | 28.3 | 1.0 | 0.0 |
| 355 | 59.1 | 50.1 | 15.2 |
| 405 | 64.4 | 99.4 | 87.1 |
| 486 | 69.0 | 68.4 | 98.8 |
| 589 | 74.6 | 77.1 | 68.3 |
| 656 | 77.7 | 91.1 | 82.3 |
| 1064 | 89.3 | 77.7 | 69.4 |
| 1550 | 94.5 | 69.8 | 72.1 |
| 2500 | 97.8 | 78.3 | 70.0 |

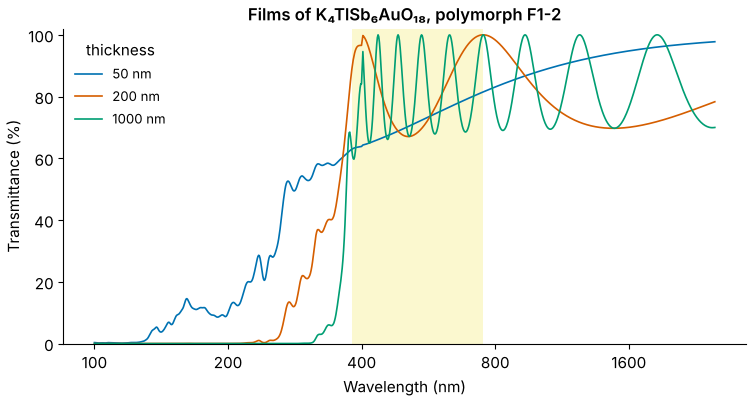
The transmittance of free-standing films of fine grains, with their interference fringes, moved up by 0.62 eV to HSE06's gap. Yellow marks the visible range.

#### Refractive index

Under the gap the principal indices are the roots of the tensor's eigenvalues, and the birefringence is the greatest less the least. The lattice's part, which lowers the index in the infrared, is left out.

| Wavelength (nm) | Least | Middle | Greatest | Mean | Birefringence |
| --- | --- | --- | --- | --- | --- |
| 486 | 1.916 | 1.936 | 1.944 | 1.932 | 0.028 |
| 589 | 1.886 | 1.905 | 1.912 | 1.901 | 0.026 |
| 656 | 1.875 | 1.893 | 1.901 | 1.890 | 0.026 |
| 1064 | 1.850 | 1.867 | 1.874 | 1.864 | 0.024 |
| 1550 | 1.843 | 1.859 | 1.866 | 1.856 | 0.023 |
| 2500 | 1.839 | 1.855 | 1.861 | 1.852 | 0.023 |
| 5000 | 1.837 | 1.853 | 1.859 | 1.850 | 0.022 |

The Abbe number is (n₅₈₉ − 1)/(n₄₈₆ − n₆₅₆) = 0.9010/0.04218 = 21. Infrared phonons and excitons, which are missing, would both lower it.

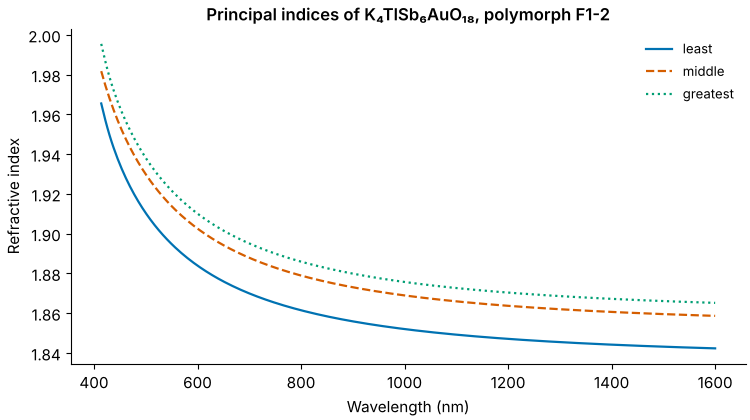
The three principal refractive indices where the crystal doesn't absorb by direct transitions, moved up by 0.62 eV to HSE06's gap. The lattice's part is left out.

Up to 2.32 eV the mean permittivity fits Sellmeier's form n² = 2.2822 + 1.1373 λ²/(λ² − 0.05071), with λ in µm, and misses by 9.4e-05 as a root mean square. From it come the group index, n − λ dn/dλ, and the dispersion of the group velocity, λ³/(2πc²) d²n/dλ². The lattice's part, which turns the dispersion negative in the infrared, is left out.

| Wavelength (nm) | Index | Group index | Dispersion (fs²/mm) |
| --- | --- | --- | --- |
| 589 | 1.901 | 2.021 | 453 |
| 656 | 1.890 | 1.981 | 369 |
| 1064 | 1.864 | 1.894 | 179 |
| 1550 | 1.856 | 1.869 | 114 |
| 2500 | 1.852 | 1.857 | 68 |

#### Excitons

The gap is indirect, so this is the exciton between the two band edges, and not the one that light makes directly. The band structure's run gave the edges' curvatures along x, y and z, as inverse masses in units of the free electron's: 0.504, 0.331, 0.026 for holes and 1.627, 1.837, 0.220 for electrons. Their means are 0.287 and 1.228, so the reduced mass is μ = 1/(0.287 + 1.228) = 0.660. With the electronic permittivity ε = 3.42, the hydrogen model binds an exciton by 13.606 eV × μ/ε² = 768 meV, at a radius of 0.529 Å × ε/μ = 2.7 Å. That radius is under 8 Å, the least at which the model is trusted here, so the number only says that the exciton is tightly bound.

#### As a solar absorber

A film of thickness d with a mirror behind it absorbs the share 1 − exp(−2αd) of each energy in the standard spectrum AM1.5G (ASTM G173, 1000 W/m²), which gives its short-circuit current J. Its dark current is taken as the emission of a perfect absorber with its gap of 2.9344 eV, without spin–orbit coupling, at 300 K: J₀ = 2πq (kT)³ (x² + 2x + 2) exp(−x)/(h³c²) = 1.82e-43 mA/cm², with q the electron's charge and x the gap over kT. So a weak edge lowers the current, and isn't allowed to raise the open-circuit voltage, V = kT ln(J/J₀ + 1)/q. The efficiency is the greatest power on the diode's curve, J × V × the fill factor, over the sunlight's. All the sunlight above the gap would give 2.2 mA/cm² and 5.4%, which is Shockley and Queisser's limit. Defects, reflection and transport are left out.

| Thickness (nm) | J (mA/cm²) | Share of the light above the gap (%) | V (V) | Fill factor | Efficiency (%) |
| --- | --- | --- | --- | --- | --- |
| 50 | 0.14 | 6 | 2.493 | 0.943 | 0.3 |
| 100 | 0.25 | 11 | 2.508 | 0.943 | 0.6 |
| 200 | 0.41 | 19 | 2.521 | 0.943 | 1.0 |
| 500 | 0.67 | 30 | 2.534 | 0.943 | 1.6 |
| 1000 | 0.84 | 37 | 2.540 | 0.944 | 2.0 |
| 2000 | 0.99 | 44 | 2.544 | 0.944 | 2.4 |
| 5000 | 1.19 | 53 | 2.549 | 0.944 | 2.9 |

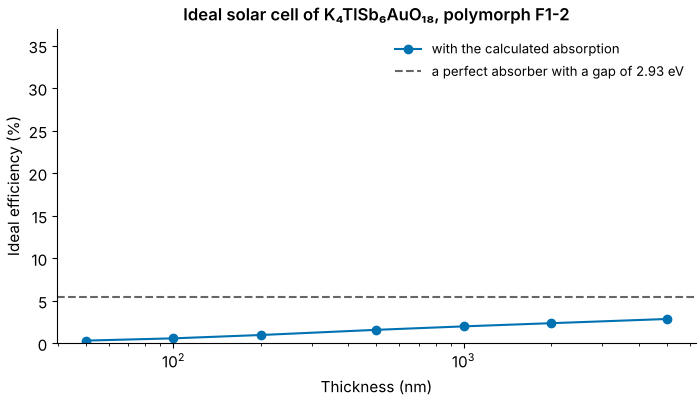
An ideal solar cell's efficiency against the film's thickness, with two passes of the light and a perfect absorber's dark current.

#### Error bars

Each value was found again from the coarser mesh's spectrum, and with the gap raised by its own error bar. Its error bar is the root of the sum of the two changes' squares. That covers the sampling of the Brillouin zone alone. The last column has each value with r²SCAN+rVV10's own gap, and so shows how much it hangs on the functional. Neither covers excitons, local fields or the lattice's motion.

|  | Finer mesh | Coarser mesh | Gap raised by its error bar | ± | With no shift |
| --- | --- | --- | --- | --- | --- |
| Mean electronic permittivity after the shift | 3.419 | 3.420 | 3.394 | 0.026 | 3.605 |
| Least principal permittivity | 3.372 | 3.352 | 3.348 | 0.032 | 3.551 |
| Greatest principal permittivity | 3.455 | 3.469 | 3.429 | 0.030 | 3.645 |
| Mean index at 589 nm | 1.9010 | 1.9009 | 1.8916 | 0.0094 | 1.9745 |
| Birefringence at 589 nm without local fields | 0.0263 | 0.0408 | 0.0258 | 0.0145 | 0.0296 |
| Abbe number | 21.4 | 21.6 | 22.5 | 1.2 | – |
| Energy at which absorption first reaches 1 per µm (eV) | 3.419 | 3.640 | 3.509 | 0.239 | 2.828 |
| Absorption 0.5 eV above the least direct gap (1/µm) | 2.54 | 0.60 | 2.60 | 1.94 | 2.08 |
| Absorption 1 eV above the least direct gap (1/µm) | 6.57 | 5.42 | 6.72 | 1.16 | 5.53 |
| Ideal solar efficiency of a 500 nm film (%) | 1.59 | 1.13 | 1.23 | 0.59 | 6.01 |
| Ideal solar efficiency of a 2 µm film (%) | 2.38 | 2.13 | 1.88 | 0.55 | 8.59 |
| Solar limit of a perfect absorber with the same gap (%) | 5.42 | 5.42 | 4.27 | 1.15 | 16.21 |
| Reflectance at 589 nm (%) | 9.65 | 9.64 | 9.51 | 0.14 | 10.73 |

The error bar of HSE06's gaps is the 0.0948 eV between its two meshes, and covers the mesh alone.

#### Limits

The least gap is 0.16 eV under the least direct one, and absorption between the two, which needs a phonon, is left out.

The shift rests on HSE06. Another hybrid can give another gap, which the error bars don't cover.

The exciton's radius is too small for the hydrogen model, so its binding is only a rough size.

Local fields differ between the axes, so they can change the birefringence by far more than its error bar here. A self-consistent response to a field includes them, and this spectrum doesn't.

Gaussians at a few k-points give the absorption just above the edge as separate bumps, and what they spill under the least direct gap is cut from ε₂ but kept in ε₁. So the onset and any thin film's efficiency are rough.

The search for the band edges of F1-2 (P1) left out the spectrum's 2×2×1 mesh, which has a higher valence top. These are VASP's levels there in r²SCAN+rVV10.

```
 k-point     4 :       0.5000    0.5000    0.0000
  band No.  band energies     occupation
    267       2.7085      2.00000
    268       3.1958      2.00000
    269       6.1122      0.00000
    270       6.4427      0.00000
```

With them the gap is 5.4579 − 3.1958 = 2.262 eV and not 2.314, so HSE06's gap or the shift may be off by about as much.



Further known sources of error: the limited number of empty bands.

## Carrier masses of K4TlSb6AuO18 (F1-2)

The bands are VASP's, in r²SCAN, with a Hubbard U where the polymorph has one.

The values are those of state F1-2, which stands for the polymorph.

### The bands

The cell, in Å, is the one relaxed in r²SCAN+rVV10, with 60 atoms. Tensors below are in its Cartesian frame, directions in square brackets are the nearest short multiples of its vectors, within 8°, and k-points are fractions of its reciprocal vectors.

```
    9.2829     0.0017     0.0087
    4.6403     8.0783    -0.0020
    1.8070     2.5552    12.3977
```

The density was found in r²SCAN without spin–orbit coupling, in VASP, with plane waves to 500 eV on a 3×4×2 mesh. rVV10, which serves the forces, is left out.

VASP printed these iterations, with the energy, its change and the residuals:

```
       N       E                     dE             d eps       ncg     rms          rms(c)
DAV:   1    -0.894298166455E+03   -0.89430E+03   -0.13596E+01 17000   0.346E+01    0.627E+00
DAV:   2    -0.893865376518E+03    0.43279E+00   -0.20358E+00 17360   0.239E+01    0.432E+00
DAV:   3    -0.893828533060E+03    0.36843E-01   -0.68503E-01 18200   0.739E+00    0.288E+00
DAV:   4    -0.893841238000E+03   -0.12705E-01   -0.12763E-01 18200   0.325E+00    0.185E+00
DAV:   5    -0.893846378857E+03   -0.51409E-02   -0.49338E-02 18200   0.184E+00    0.610E-01
DAV:   6    -0.893845332929E+03    0.10459E-02   -0.11743E-02 17160   0.108E+00    0.458E-01
DAV:   7    -0.893845176463E+03    0.15647E-03   -0.34176E-03 13790   0.364E-01    0.200E-01
DAV:   8    -0.893845205188E+03   -0.28725E-04   -0.60344E-04  9480   0.340E-01    0.140E-01
DAV:   9    -0.893845159886E+03    0.45302E-04   -0.11451E-04  7360   0.274E-01    0.252E-02
DAV:  10    -0.893845161017E+03   -0.11308E-05   -0.19016E-04  7540   0.151E-01    0.144E-02
DAV:  11    -0.893845163579E+03   -0.25624E-05   -0.90114E-05  7280   0.172E-01
   1 F= -.89384516E+03 E0= -.89384516E+03  d E =-.504450E-83
```

Transport needs the bands' slopes within a few kT of each edge, which a uniform mesh smooths over where a valley is narrow. So the levels were found on a 6×6×4 mesh, and its spacing was then halved at some of the places where a band bends sharply near an edge, the sharpest first. That gave 165 distinct k-points, 76 of them on the uniform mesh. 6 valence and 4 conduction bands come within 1.2 eV of the edges, and BoltzTraP2 fitted each by a Fourier series that reaches 92 Å in real space. The density, the levels and the fit took 18069 s on 60 CPUs (AMD EPYC).

These are the levels in eV that VASP returned at the 160 k-points that come nearest to either edge, with the nearest first. V1 is the highest valence level and C1 the lowest conduction level.

| k | V3 | V2 | V1 | C1 | C2 | C3 |
| --- | --- | --- | --- | --- | --- | --- |
| (0.5, 0.5, 0.5) | 2.4531 | 2.7281 | 3.2185 | 6.2169 | 6.4242 | 6.5693 |
| (0, 0, 0) | 2.4767 | 2.6207 | 3.0028 | 5.5066 | 5.8277 | 6.9035 |
| (0.5, 0.5, 0.25) | 2.4536 | 2.7275 | 3.2161 | 6.1787 | 6.4787 | 6.5590 |
| (0, 0, 0.125) | 2.4835 | 2.6225 | 3.0020 | 5.5103 | 5.8166 | 6.9061 |
| (0.5, 0.5, 0) | 2.4534 | 2.7271 | 3.2135 | 6.1510 | 6.4847 | 6.6249 |
| (0, 0, 0.25) | 2.4999 | 2.6280 | 3.0000 | 5.5201 | 5.7896 | 6.9121 |
| (0, 0, 0.375) | 2.5153 | 2.6351 | 2.9979 | 5.5315 | 5.7614 | 6.9173 |
| (0.083, 0, 0) | 2.4643 | 2.6493 | 3.0067 | 5.5317 | 5.8594 | 6.8639 |
| (0.5, 0.333, 0.5) | 2.4452 | 2.7627 | 3.1911 | 6.1470 | 6.3714 | 6.6220 |
| (0.083, 0.083, 0.125) | 2.4768 | 2.6310 | 3.0166 | 5.5346 | 5.8557 | 6.8959 |
| (0, 0.083, 0.125) | 2.4835 | 2.6306 | 3.0021 | 5.5351 | 5.8557 | 6.8912 |
| (0.083, 0.083, 0) | 2.4727 | 2.6312 | 3.0163 | 5.5359 | 5.8583 | 6.8926 |
| (0.5, 0.333, 0.25) | 2.4372 | 2.7601 | 3.1886 | 6.0755 | 6.4629 | 6.6394 |
| (0.5, 0.333, −0.25) | 2.4472 | 2.7629 | 3.1884 | 6.1398 | 6.3898 | 6.5725 |
| (0, 0.083, 0) | 2.4797 | 2.6293 | 3.0022 | 5.5366 | 5.8581 | 6.8895 |
| (0.083, 0, −0.125) | 2.4694 | 2.6530 | 3.0055 | 5.5366 | 5.8472 | 6.8655 |
| (0, 0, 0.5) | 2.5211 | 2.6387 | 2.9970 | 5.5368 | 5.7492 | 6.9194 |
| (0.083, 0, 0.125) | 2.4703 | 2.6505 | 3.0063 | 5.5368 | 5.8469 | 6.8680 |
| (0.5, 0.333, 0) | 2.4386 | 2.7605 | 3.1859 | 6.0713 | 6.4853 | 6.5790 |
| (0.083, 0.083, 0.25) | 2.4904 | 2.6357 | 3.0154 | 5.5429 | 5.8316 | 6.9020 |
| (0, 0.083, 0.25) | 2.4975 | 2.6360 | 3.0005 | 5.5431 | 5.8319 | 6.8968 |
| (0.083, 0.083, −0.125) | 2.4807 | 2.6356 | 3.0146 | 5.5463 | 5.8375 | 6.8944 |
| (0, 0.083, −0.125) | 2.4887 | 2.6322 | 3.0008 | 5.5470 | 5.8372 | 6.8930 |
| (0.083, 0, −0.25) | 2.4832 | 2.6603 | 3.0034 | 5.5499 | 5.8165 | 6.8714 |
| (0.083, 0, 0.25) | 2.4843 | 2.6565 | 3.0046 | 5.5503 | 5.8162 | 6.8750 |
| (0.333, 0.5, 0.25) | 2.4701 | 2.7220 | 3.1699 | 6.1175 | 6.4701 | 6.6432 |
| (0.333, 0.5, 0.5) | 2.4703 | 2.7283 | 3.1699 | 6.1806 | 6.3829 | 6.6063 |
| (0, 0.083, 0.375) | 2.5126 | 2.6437 | 2.9984 | 5.5580 | 5.7990 | 6.9024 |
| (0.083, 0.083, 0.375) | 2.5049 | 2.6439 | 3.0132 | 5.5582 | 5.7986 | 6.9069 |
| (0.333, 0.5, 0) | 2.4681 | 2.7258 | 3.1660 | 6.1177 | 6.4728 | 6.5843 |
| (0.333, 0.5, −0.25) | 2.4687 | 2.7318 | 3.1660 | 6.1829 | 6.3814 | 6.5598 |
| (0.083, 0.083, −0.25) | 2.4958 | 2.6429 | 3.0123 | 5.5621 | 5.8036 | 6.8995 |
| (0.333, 0.333, 0.25) | 2.4546 | 2.7046 | 3.1627 | 5.9024 | 6.2496 | 6.7370 |
| (0, 0.083, −0.25) | 2.5047 | 2.6387 | 2.9987 | 5.5626 | 5.8034 | 6.8990 |
| (0.333, 0.333, 0.5) | 2.4631 | 2.7143 | 3.1623 | 5.9837 | 6.1358 | 6.7204 |
| (0.333, 0.333, 0) | 2.4549 | 2.7070 | 3.1592 | 5.9067 | 6.2497 | 6.6985 |
| (0.333, 0.333, −0.25) | 2.4642 | 2.7163 | 3.1588 | 5.9945 | 6.1280 | 6.6882 |
| (0.083, 0, −0.375) | 2.4969 | 2.6676 | 3.0016 | 5.5663 | 5.7833 | 6.8779 |
| (0.083, 0, 0.375) | 2.4977 | 2.6648 | 3.0025 | 5.5666 | 5.7831 | 6.8805 |
| (0, 0.083, 0.5) | 2.5203 | 2.6484 | 2.9969 | 5.5724 | 5.7747 | 6.9052 |
| (0.083, 0.083, 0.5) | 2.5118 | 2.6502 | 3.0114 | 5.5727 | 5.7742 | 6.9078 |
| (0.083, 0, 0.5) | 2.5026 | 2.6699 | 3.0012 | 5.5745 | 5.7682 | 6.8815 |
| (0, 0.083, −0.375) | 2.5174 | 2.6460 | 2.9970 | 5.5746 | 5.7762 | 6.9038 |
| (0.083, 0.083, −0.375) | 2.5083 | 2.6495 | 3.0110 | 5.5746 | 5.7760 | 6.9048 |
| (0.167, 0.083, 0) | 2.4502 | 2.6776 | 3.0366 | 5.5837 | 5.9199 | 6.8254 |
| (0.167, 0.083, 0.125) | 2.4531 | 2.6772 | 3.0374 | 5.5839 | 5.9156 | 6.8304 |
| (0.083, −0.083, 0) | 2.4636 | 2.6806 | 2.9957 | 5.5857 | 5.9194 | 6.8195 |
| (0.083, −0.083, −0.125) | 2.4662 | 2.6833 | 2.9954 | 5.5860 | 5.9152 | 6.8209 |
| (0.083, 0.167, 0.125) | 2.4895 | 2.6283 | 3.0249 | 5.5916 | 5.9221 | 6.8968 |
| (0.167, 0.083, −0.125) | 2.4560 | 2.6830 | 3.0348 | 5.5971 | 5.8960 | 6.8266 |
| (0.167, 0.083, 0.25) | 2.4632 | 2.6824 | 3.0366 | 5.5980 | 5.8859 | 6.8386 |
| (0.083, 0.167, 0.25) | 2.5006 | 2.6323 | 3.0242 | 5.5981 | 5.9021 | 6.9014 |
| (0.083, −0.083, 0.125) | 2.4709 | 2.6834 | 2.9948 | 5.5986 | 5.8959 | 6.8244 |
| (0.083, −0.083, −0.25) | 2.4773 | 2.6904 | 2.9937 | 5.5995 | 5.8855 | 6.8274 |
| (0.333, −0.333, 0.5) | 2.4585 | 2.8002 | 3.1231 | 6.2214 | 6.5198 | 6.7181 |
| (0.5, 0.167, 0.5) | 2.4325 | 2.8424 | 3.1225 | 6.1135 | 6.3606 | 6.5427 |
| (0.333, −0.333, 0.25) | 2.4587 | 2.7983 | 3.1217 | 6.1955 | 6.5268 | 6.7534 |
| (0.5, 0.167, 0.25) | 2.4188 | 2.8364 | 3.1216 | 6.0394 | 6.4264 | 6.5472 |
| (0.167, 0, 0) | 2.4446 | 2.7115 | 3.0174 | 5.6035 | 5.9507 | 6.7723 |
| (0.5, 0.167, −0.25) | 2.4278 | 2.8412 | 3.1199 | 6.0817 | 6.3999 | 6.5182 |
| (0.333, −0.333, −0.25) | 2.4489 | 2.8003 | 3.1193 | 6.1867 | 6.4947 | 6.7464 |
| (0.5, 0.167, 0) | 2.4133 | 2.8350 | 3.1192 | 6.0183 | 6.4428 | 6.5410 |
| (0.333, −0.333, 0) | 2.4486 | 2.7985 | 3.1179 | 6.1650 | 6.4939 | 6.7969 |
| (0.167, 0, 0.125) | 2.4488 | 2.7128 | 3.0174 | 5.6112 | 5.9356 | 6.7777 |
| (0.333, 0.167, 0.25) | 2.4308 | 2.7569 | 3.1137 | 5.8016 | 6.1333 | 6.6977 |
| (0.167, 0, −0.125) | 2.4479 | 2.7158 | 3.0162 | 5.6119 | 5.9348 | 6.7740 |
| (0.333, 0.167, 0.5) | 2.4445 | 2.7673 | 3.1125 | 5.9020 | 6.0019 | 6.7091 |
| (0.333, 0.167, 0) | 2.4258 | 2.7555 | 3.1112 | 5.7861 | 6.1644 | 6.6753 |
| (0.167, 0.167, 0.125) | 2.4659 | 2.6541 | 3.0550 | 5.6144 | 5.9516 | 6.8642 |
| (0.333, 0.167, −0.25) | 2.4395 | 2.7656 | 3.1099 | 5.8611 | 6.0563 | 6.6875 |
| (0.083, 0.167, 0.375) | 2.5135 | 2.6407 | 3.0224 | 5.6162 | 5.8657 | 6.9049 |
| (0.25, 0.25, 0.25) | 2.4621 | 2.6831 | 3.1086 | 5.7486 | 6.0736 | 6.8179 |
| (0, 0.167, 0.125) | 2.4877 | 2.6552 | 3.0003 | 5.6165 | 5.9510 | 6.8605 |
| (0.25, 0.25, 0.375) | 2.4697 | 2.6898 | 3.1082 | 5.7772 | 6.0272 | 6.8201 |
| (0.167, 0.167, 0) | 2.4648 | 2.6559 | 3.0537 | 5.6202 | 5.9463 | 6.8589 |
| (0.167, 0.083, −0.25) | 2.4681 | 2.6910 | 3.0329 | 5.6209 | 5.8541 | 6.8328 |
| (0.083, −0.083, 0.25) | 2.4841 | 2.6907 | 2.9929 | 5.6213 | 5.8547 | 6.8322 |
| (0, 0.167, 0) | 2.4868 | 2.6546 | 2.9998 | 5.6221 | 5.9456 | 6.8593 |
| (0.167, 0.083, 0.375) | 2.4749 | 2.6908 | 3.0349 | 5.6222 | 5.8438 | 6.8446 |
| (0.083, −0.083, −0.375) | 2.4902 | 2.6984 | 2.9918 | 5.6229 | 5.8439 | 6.8349 |
| (0.167, 0.167, 0.25) | 2.4750 | 2.6580 | 3.0549 | 5.6234 | 5.9290 | 6.8711 |
| (0, 0.167, 0.25) | 2.4979 | 2.6607 | 2.9994 | 5.6252 | 5.9286 | 6.8662 |
| (0.167, 0, 0.25) | 2.4589 | 2.7192 | 3.0161 | 5.6334 | 5.8959 | 6.7868 |
| (0.167, 0, −0.25) | 2.4582 | 2.7237 | 3.0143 | 5.6347 | 5.8942 | 6.7814 |
| (0.25, 0.167, 0.25) | 2.4482 | 2.7062 | 3.0869 | 5.6955 | 6.0082 | 6.7950 |
| (0.25, 0.167, 0.375) | 2.4574 | 2.7134 | 3.0860 | 5.7274 | 5.9580 | 6.8016 |
| (0.083, 0.167, 0.5) | 2.5208 | 2.6482 | 3.0204 | 5.6394 | 5.8300 | 6.9052 |
| (0.083, −0.083, 0.5) | 2.4972 | 2.7021 | 2.9907 | 5.6446 | 5.8122 | 6.8392 |
| (0.167, 0.167, 0.375) | 2.4862 | 2.6663 | 3.0534 | 5.6457 | 5.8887 | 6.8749 |
| (0, 0.167, 0.375) | 2.5105 | 2.6689 | 2.9976 | 5.6464 | 5.8886 | 6.8725 |
| (0.167, 0.333, 0.25) | 2.5014 | 2.6645 | 3.0755 | 5.8276 | 6.1578 | 6.8327 |
| (0.083, 0.167, −0.375) | 2.5199 | 2.6490 | 3.0194 | 5.6508 | 5.8189 | 6.9028 |
| (0.167, 0.333, 0.5) | 2.5106 | 2.6805 | 3.0729 | 5.8962 | 6.0553 | 6.8167 |
| (0.167, 0.333, 0) | 2.4985 | 2.6665 | 3.0728 | 5.8339 | 6.1524 | 6.8185 |
| (0.5, 0, 0) | 2.4023 | 2.8856 | 3.0715 | 6.0285 | 6.3628 | 6.6392 |
| (0.5, 0, 0.25) | 2.4150 | 2.8927 | 3.0707 | 6.0712 | 6.3895 | 6.5821 |
| (0.167, 0.333, −0.25) | 2.5087 | 2.6818 | 3.0702 | 5.9113 | 6.0405 | 6.8036 |
| (0.5, 0, 0.5) | 2.4270 | 2.8996 | 3.0699 | 6.1228 | 6.4359 | 6.5133 |
| (0.167, 0.25, 0.25) | 2.4906 | 2.6506 | 3.0687 | 5.7047 | 6.0225 | 6.8702 |
| (0.167, 0.25, 0.375) | 2.4994 | 2.6587 | 3.0677 | 5.7280 | 5.9813 | 6.8692 |
| (0.167, 0, 0.375) | 2.4696 | 2.7275 | 3.0143 | 5.6639 | 5.8483 | 6.7940 |
| (0.25, 0.083, 0.125) | 2.4337 | 2.7376 | 3.0607 | 5.6753 | 6.0295 | 6.7296 |
| (0.25, 0.083, 0.25) | 2.4408 | 2.7424 | 3.0606 | 5.6969 | 5.9917 | 6.7406 |
| (0.25, 0.083, 0) | 2.4317 | 2.7379 | 3.0598 | 5.6734 | 6.0356 | 6.7233 |
| (0.167, 0, −0.375) | 2.4693 | 2.7308 | 3.0129 | 5.6653 | 5.8466 | 6.7901 |
| (0.25, 0.083, 0.375) | 2.4499 | 2.7497 | 3.0594 | 5.7354 | 5.9351 | 6.7493 |
| (0, 0.167, −0.25) | 2.5092 | 2.6668 | 2.9963 | 5.6666 | 5.8689 | 6.8700 |
| (0.167, 0.167, −0.25) | 2.4844 | 2.6704 | 3.0500 | 5.6666 | 5.8686 | 6.8620 |
| (0.25, 0.083, −0.125) | 2.4358 | 2.7429 | 3.0582 | 5.6914 | 6.0066 | 6.7253 |
| (0.167, 0.5, 0.25) | 2.4983 | 2.7412 | 3.0570 | 6.0915 | 6.4974 | 6.7070 |
| (0.25, 0.083, −0.25) | 2.4452 | 2.7502 | 3.0569 | 5.7270 | 5.9523 | 6.7343 |
| (0.167, 0.5, 0.5) | 2.5003 | 2.7504 | 3.0554 | 6.1498 | 6.4013 | 6.6965 |
| (0.167, 0.5, 0) | 2.4942 | 2.7440 | 3.0532 | 6.0880 | 6.4801 | 6.6839 |
| (0.167, 0.5, −0.25) | 2.4965 | 2.7529 | 3.0518 | 6.1487 | 6.3833 | 6.6765 |
| (0, 0.167, 0.5) | 2.5182 | 2.6748 | 2.9959 | 5.6733 | 5.8490 | 6.8759 |
| (0.167, 0.167, 0.5) | 2.4932 | 2.6740 | 3.0513 | 5.6737 | 5.8484 | 6.8733 |
| (0.333, 0, 0) | 2.4162 | 2.8369 | 3.0508 | 5.8412 | 6.2656 | 6.5434 |
| (0.333, 0, 0.25) | 2.4267 | 2.8438 | 3.0502 | 5.8855 | 6.1958 | 6.5686 |
| (0.333, 0, −0.25) | 2.4260 | 2.8463 | 3.0489 | 5.8964 | 6.1798 | 6.5654 |
| (0.167, −0.083, 0) | 2.4452 | 2.7536 | 2.9976 | 5.6762 | 6.0353 | 6.7183 |
| (0.333, 0, 0.5) | 2.4379 | 2.8533 | 3.0483 | 5.9913 | 6.0635 | 6.5905 |
| (0.333, −0.167, −0.25) | 2.4299 | 2.8697 | 3.0469 | 6.0524 | 6.4016 | 6.5562 |
| (0.333, −0.167, 0.5) | 2.4444 | 2.8767 | 3.0467 | 6.1205 | 6.3506 | 6.5460 |
| (0.333, −0.167, 0) | 2.4240 | 2.8666 | 3.0453 | 6.0202 | 6.4401 | 6.5533 |
| (0.167, −0.083, −0.125) | 2.4468 | 2.7565 | 2.9971 | 5.6799 | 6.0272 | 6.7202 |
| (0.333, −0.167, 0.25) | 2.4388 | 2.8738 | 3.0449 | 6.0728 | 6.4214 | 6.5214 |
| (0.167, 0, 0.5) | 2.4740 | 2.7325 | 3.0129 | 5.6826 | 5.8226 | 6.7953 |
| (0, 0.167, −0.375) | 2.5179 | 2.6738 | 2.9954 | 5.6847 | 5.8378 | 6.8749 |
| (0.083, −0.167, −0.125) | 2.4688 | 2.7223 | 2.9843 | 5.6859 | 6.0347 | 6.7782 |
| (0.25, 0, 0.125) | 2.4321 | 2.7810 | 3.0333 | 5.7216 | 6.0742 | 6.6670 |
| (0.25, 0, 0) | 2.4289 | 2.7796 | 3.0332 | 5.7120 | 6.0912 | 6.6602 |
| (0.167, −0.083, 0.125) | 2.4508 | 2.7565 | 2.9968 | 5.6920 | 6.0088 | 6.7247 |
| (0.25, 0, 0.25) | 2.4398 | 2.7870 | 3.0323 | 5.7524 | 6.0252 | 6.6795 |
| (0.25, 0, −0.125) | 2.4311 | 2.7836 | 3.0320 | 5.7246 | 6.0702 | 6.6631 |
| (0.25, 0, 0.375) | 2.4483 | 2.7943 | 3.0309 | 5.8005 | 5.9596 | 6.6902 |
| (0.25, 0, −0.25) | 2.4392 | 2.7908 | 3.0305 | 5.7582 | 6.0180 | 6.6739 |
| (0.083, 0.25, 0.25) | 2.5085 | 2.6497 | 3.0291 | 5.7055 | 6.0220 | 6.8840 |
| (0.083, 0.25, 0.375) | 2.5178 | 2.6582 | 3.0278 | 5.7285 | 5.9804 | 6.8854 |
| (0.083, 0.25, 0.5) | 2.5240 | 2.6664 | 3.0258 | 5.7630 | 5.9311 | 6.8843 |
| (0.083, 0.25, −0.375) | 2.5246 | 2.6684 | 3.0245 | 5.7873 | 5.9034 | 6.8817 |
| (0.083, −0.167, −0.25) | 2.4771 | 2.7286 | 2.9833 | 5.7005 | 6.0056 | 6.7861 |
| (0.167, −0.083, −0.25) | 2.4553 | 2.7637 | 2.9955 | 5.7025 | 5.9877 | 6.7289 |
| (0.167, −0.083, 0.25) | 2.4608 | 2.7638 | 2.9951 | 5.7248 | 5.9568 | 6.7352 |
| (0.167, −0.333, 0.5) | 2.4842 | 2.8234 | 2.9988 | 6.1303 | 6.3750 | 6.6834 |
| (0.167, −0.333, 0.25) | 2.4826 | 2.8196 | 2.9982 | 6.1049 | 6.4013 | 6.6674 |
| (0.167, −0.333, −0.25) | 2.4731 | 2.8202 | 2.9966 | 6.0680 | 6.4730 | 6.6637 |
| (0.167, −0.333, 0) | 2.4713 | 2.8164 | 2.9959 | 6.0506 | 6.4959 | 6.6450 |
| (0, 0.25, 0.25) | 2.4995 | 2.6970 | 2.9954 | 5.7515 | 6.0714 | 6.8379 |
| (0, 0.25, 0.375) | 2.5089 | 2.7050 | 2.9940 | 5.7795 | 6.0241 | 6.8464 |
| (0.167, −0.083, −0.375) | 2.4660 | 2.7714 | 2.9937 | 5.7407 | 5.9308 | 6.7391 |
| (0.083, −0.167, −0.375) | 2.4883 | 2.7366 | 2.9815 | 5.7314 | 5.9554 | 6.7952 |
| (0, 0.25, 0.5) | 2.5157 | 2.7112 | 2.9924 | 5.8210 | 5.9670 | 6.8512 |
| (0, 0.25, −0.375) | 2.5168 | 2.7116 | 2.9914 | 5.8487 | 5.9356 | 6.8501 |
| (0, 0.333, 0.25) | 2.5017 | 2.7369 | 2.9879 | 5.8999 | 6.2472 | 6.8131 |
| (0, 0.333, 0) | 2.4994 | 2.7341 | 2.9866 | 5.8979 | 6.2498 | 6.7926 |
| (0, 0.333, 0.5) | 2.5132 | 2.7491 | 2.9856 | 5.9799 | 6.1277 | 6.8390 |
| (0, 0.333, −0.25) | 2.5113 | 2.7459 | 2.9844 | 5.9774 | 6.1294 | 6.8203 |
| (0.167, −0.167, 0) | 2.4505 | 2.7959 | 2.9805 | 5.7900 | 6.1645 | 6.6767 |
| (0.083, −0.167, 0.5) | 2.4956 | 2.7413 | 2.9801 | 5.7706 | 5.9033 | 6.8005 |
| (0.167, −0.167, −0.25) | 2.4575 | 2.8032 | 2.9799 | 5.8114 | 6.1259 | 6.6895 |

BoltzTraP2 returned 3.2184 eV for the valence band's top and 5.5066 eV for the conduction band's bottom. Their difference is a gap of 2.288 eV, against 2.313 eV in the run that relaxed the cell, which had rVV10 and other settings. A semilocal gap is too narrow, and a hybrid functional widens it by mixing in exact exchange. In separate runs in our DFT code, the dielectric-dependent hybrid of r²SCAN made this state's gap 1.903 eV wider than r²SCAN did, so for transport the two sides were moved that much further apart. That matters only for carriers that heat excites across it, and leaves the masses as they are.

A series can swing between its points, so 40 further k-points beside the edges were calculated and kept out of the fit:

| k | V1 calculated | V1 fitted | C1 calculated | C1 fitted |
| --- | --- | --- | --- | --- |
| (0.012, −0.005, 0.011) | 3.0028 | 3.0028 | 5.5075 | 5.5075 |
| (0.009, 0.026, −0.028) | 3.0030 | 3.0030 | 5.5096 | 5.5096 |
| (−0.032, 0.016, 0.071) | 3.0023 | 3.0023 | 5.5139 | 5.5140 |
| (−0.059, 0.068, −0.057) | 2.9981 | 2.9981 | 5.5573 | 5.5573 |
| (0.012, −0.005, 0.261) | 2.9998 | 2.9998 | 5.5227 | 5.5228 |
| (0.009, 0.026, 0.222) | 3.0012 | 3.0012 | 5.5173 | 5.5173 |
| (−0.032, 0.016, 0.321) | 2.9985 | 2.9985 | 5.5334 | 5.5333 |
| (−0.059, 0.068, 0.193) | 2.9970 | 2.9970 | 5.5590 | 5.5590 |
| (0.012, −0.005, −0.489) | 2.9970 | 2.9970 | 5.5379 | 5.5379 |
| (0.009, 0.026, 0.472) | 2.9975 | 2.9975 | 5.5385 | 5.5385 |
| (−0.032, 0.016, −0.429) | 2.9971 | 2.9971 | 5.5455 | 5.5455 |
| (−0.059, 0.068, 0.443) | 2.9933 | 2.9934 | 5.5942 | 5.5945 |
| (0.178, −0.005, 0.011) | 3.0183 | 3.0183 | 5.6201 | 5.6201 |
| (0.175, 0.026, −0.028) | 3.0251 | 3.0251 | 5.6014 | 5.6014 |
| (0.135, 0.016, 0.071) | 3.0159 | 3.0159 | 5.5658 | 5.5656 |
| (0.108, 0.068, −0.057) | 3.0189 | 3.0189 | 5.5446 | 5.5447 |
| (0.178, 0.162, 0.011) | 3.0573 | 3.0573 | 5.6226 | 5.6225 |
| (0.175, 0.193, −0.028) | 3.0614 | 3.0615 | 5.6505 | 5.6498 |
| (0.135, 0.183, 0.071) | 3.0450 | 3.0450 | 5.6157 | 5.6154 |
| (0.108, 0.235, −0.057) | 3.0372 | 3.0373 | 5.6910 | 5.6902 |
| (−0.488, 0.329, 0.261) | 3.1855 | 3.1856 | 6.0881 | 6.0879 |
| (−0.491, 0.359, 0.222) | 3.1947 | 3.1946 | 6.0951 | 6.0953 |
| (0.468, 0.349, 0.321) | 3.1963 | 3.1960 | 6.0668 | 6.0739 |
| (0.441, 0.401, 0.193) | 3.2037 | 3.2035 | 6.0605 | 6.0684 |
| (−0.488, 0.329, −0.489) | 3.1880 | 3.1881 | 6.1580 | 6.1565 |
| (−0.491, 0.359, 0.472) | 3.1978 | 3.1977 | 6.1587 | 6.1597 |
| (0.468, 0.349, −0.429) | 3.1969 | 3.1966 | 6.1471 | 6.1409 |
| (0.441, 0.401, 0.443) | 3.2063 | 3.2061 | 6.1203 | 6.1342 |
| (−0.488, 0.495, 0.011) | 3.2132 | 3.2132 | 6.1513 | 6.1510 |
| (−0.491, −0.474, −0.028) | 3.2129 | 3.2128 | 6.1445 | 6.1452 |
| (0.468, −0.484, 0.071) | 3.2115 | 3.2113 | 6.1540 | 6.1506 |
| (0.441, −0.432, −0.057) | 3.1996 | 3.1994 | 6.1580 | 6.1499 |
| (−0.488, 0.495, 0.261) | 3.2158 | 3.2158 | 6.1826 | 6.1822 |
| (−0.491, −0.474, 0.222) | 3.2148 | 3.2148 | 6.1795 | 6.1767 |
| (0.468, −0.484, 0.321) | 3.2150 | 3.2149 | 6.1914 | 6.1886 |
| (0.441, −0.432, 0.193) | 3.2021 | 3.2018 | 6.1810 | 6.1697 |
| (−0.488, 0.495, −0.489) | 3.2182 | 3.2182 | 6.2168 | 6.2164 |
| (−0.491, −0.474, 0.472) | 3.2178 | 3.2177 | 6.2141 | 6.2127 |
| (0.468, −0.484, −0.429) | 3.2156 | 3.2155 | 6.2155 | 6.2115 |
| (0.441, −0.432, 0.443) | 3.2049 | 3.2046 | 6.2215 | 6.2090 |

Over all the bands, weighted by how near each level is to its edge, the root mean square miss is 0.3 meV. The series doesn't overshoot the calculated edges.

### Valleys and band edges

A valley is a minimum of a band's distance from the gap. Minima with a barrier of under 15 meV between them count as one valley, which is placed at a point of symmetry if it holds one, and its depth is that of its lowest point. These lie within 0.3 eV of their edge. Copies are those that symmetry makes, less any that are joined in that way, and more copies or bands hold more carriers at the same energy.

| Carriers | k | Depth (eV) | Copies | Bands |
| --- | --- | --- | --- | --- |
| holes | (0.5, 0.5, 0.5) | 0.000 | 1 | 1 |
| electrons | (0, 0, 0) | 0.000 | 1 | 1 |
| electrons | (0, 0, 0.5) | 0.243 | 1 | 1 |

The highest valence band is 0.25 eV wide among the calculated points, and the lowest conduction band 0.71 eV.

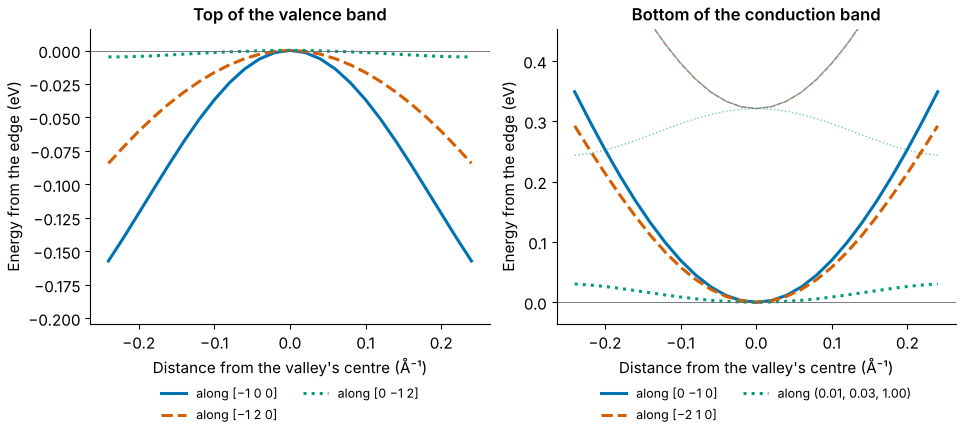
The interpolated bands of K4TlSb6AuO18 (F1-2) near each edge, in r²SCAN, along the three principal axes of that side's conductivity. Thick lines are the band at the edge, and thin ones any of the next three that come into view. The two panels have their own scales.

The band at the holes' edge, in eV from that edge, through k = (0.5, 0.5, 0.5):

| Distance (Å⁻¹) | Along [−1 0 0] | Along [−1 2 0] | Along [0 −1 2] |
| --- | --- | --- | --- |
| −0.24 | −0.1572 | −0.0843 | −0.0048 |
| −0.22 | −0.1398 | −0.0720 | −0.0047 |
| −0.20 | −0.1216 | −0.0603 | −0.0044 |
| −0.18 | −0.1033 | −0.0496 | −0.0039 |
| −0.16 | −0.0851 | −0.0398 | −0.0033 |
| −0.14 | −0.0677 | −0.0310 | −0.0027 |
| −0.12 | −0.0514 | −0.0232 | −0.0021 |
| −0.10 | −0.0368 | −0.0164 | −0.0015 |
| −0.08 | −0.0241 | −0.0107 | −0.0010 |
| −0.06 | −0.0138 | −0.0061 | −0.0006 |
| −0.04 | −0.0062 | −0.0027 | −0.0002 |
| −0.02 | −0.0015 | −0.0006 | 0.0001 |
| 0.00 | 0.0001 | 0.0001 | 0.0001 |
| 0.02 | −0.0015 | −0.0006 | 0.0001 |
| 0.04 | −0.0062 | −0.0027 | −0.0002 |
| 0.06 | −0.0138 | −0.0061 | −0.0006 |
| 0.08 | −0.0241 | −0.0107 | −0.0010 |
| 0.10 | −0.0368 | −0.0164 | −0.0015 |
| 0.12 | −0.0514 | −0.0232 | −0.0021 |
| 0.14 | −0.0677 | −0.0310 | −0.0027 |
| 0.16 | −0.0851 | −0.0398 | −0.0033 |
| 0.18 | −0.1033 | −0.0496 | −0.0039 |
| 0.20 | −0.1216 | −0.0603 | −0.0044 |
| 0.22 | −0.1398 | −0.0720 | −0.0047 |
| 0.24 | −0.1572 | −0.0843 | −0.0048 |

Its rise is its mean move away from the gap at ±0.04 Å⁻¹, and a parabola has m/mₑ = 3.81 eV Å² × k² over that rise. These masses are the fitted series' at this one point, and the next section's average over all the warm carriers.

| Along | Rise (meV) | Mass (mₑ) |
| --- | --- | --- |
| [−1 0 0] | 6.30 | 0.97 |
| [−1 2 0] | 2.80 | 2.2 |
| [0 −1 2] | 0.30 | 20 |

The band at the electrons' edge, in eV from that edge, through k = (0, 0, 0):

| Distance (Å⁻¹) | Along [0 −1 0] | Along [−2 1 0] | Along (0.01, 0.03, 1.00) |
| --- | --- | --- | --- |
| −0.24 | 0.3489 | 0.2924 | 0.0302 |
| −0.22 | 0.3001 | 0.2524 | 0.0286 |
| −0.20 | 0.2533 | 0.2140 | 0.0261 |
| −0.18 | 0.2095 | 0.1773 | 0.0229 |
| −0.16 | 0.1689 | 0.1429 | 0.0193 |
| −0.14 | 0.1319 | 0.1111 | 0.0156 |
| −0.12 | 0.0987 | 0.0827 | 0.0120 |
| −0.10 | 0.0696 | 0.0581 | 0.0086 |
| −0.08 | 0.0450 | 0.0376 | 0.0056 |
| −0.06 | 0.0255 | 0.0213 | 0.0032 |
| −0.04 | 0.0113 | 0.0096 | 0.0015 |
| −0.02 | 0.0028 | 0.0024 | 0.0004 |
| 0.00 | 0.0000 | 0.0000 | 0.0000 |
| 0.02 | 0.0028 | 0.0024 | 0.0004 |
| 0.04 | 0.0113 | 0.0096 | 0.0015 |
| 0.06 | 0.0255 | 0.0213 | 0.0032 |
| 0.08 | 0.0450 | 0.0376 | 0.0056 |
| 0.10 | 0.0696 | 0.0581 | 0.0086 |
| 0.12 | 0.0987 | 0.0827 | 0.0120 |
| 0.14 | 0.1319 | 0.1111 | 0.0156 |
| 0.16 | 0.1689 | 0.1429 | 0.0193 |
| 0.18 | 0.2095 | 0.1773 | 0.0229 |
| 0.20 | 0.2533 | 0.2140 | 0.0261 |
| 0.22 | 0.3001 | 0.2524 | 0.0286 |
| 0.24 | 0.3489 | 0.2924 | 0.0302 |

Its rises and masses are found in the same way.

| Along | Rise (meV) | Mass (mₑ) |
| --- | --- | --- |
| [0 −1 0] | 11.30 | 0.54 |
| [−2 1 0] | 9.60 | 0.63 |
| (0.01, 0.03, 1.00) | 1.50 | 4.1 |

### Effective masses

The mass that counts for conduction averages over every valley and band that the carriers occupy. With one time τ between collisions, σ = ne²τ/m, so the calculated σ/τ and n give the tensor 1/m without any knowledge of τ.

For holes at 300 K, BoltzTraP2 returned these densities and conductivities, with σ/τ in 10¹⁶ S/(m s):

| Fermi level into the band (eV) | Holes per cm³ | xx | xy | xz | yy | yz | zz |
| --- | --- | --- | --- | --- | --- | --- | --- |
| −0.240 | 1.20×10¹⁶ | 0.0288 | 0.0015 | 0.0000 | 0.0127 | 0.0000 | 0.0001 |
| −0.220 | 2.60×10¹⁶ | 0.0624 | 0.0033 | 0.0000 | 0.0276 | 0.0000 | 0.0002 |
| −0.200 | 5.65×10¹⁶ | 0.1352 | 0.0072 | −0.0001 | 0.0599 | 0.0000 | 0.0004 |
| −0.180 | 1.22×10¹⁷ | 0.2931 | 0.0156 | −0.0001 | 0.1297 | 0.0000 | 0.0009 |
| −0.160 | 2.65×10¹⁷ | 0.6349 | 0.0337 | −0.0003 | 0.2811 | 0.0001 | 0.0019 |
| −0.140 | 5.74×10¹⁷ | 1.3747 | 0.0729 | −0.0006 | 0.6086 | 0.0001 | 0.0041 |
| −0.120 | 1.24×10¹⁸ | 2.9725 | 0.1575 | −0.0012 | 1.3159 | 0.0002 | 0.0088 |
| −0.100 | 2.68×10¹⁸ | 6.4090 | 0.3389 | −0.0025 | 2.8372 | 0.0005 | 0.0189 |
| −0.080 | 5.74×10¹⁸ | 13.7348 | 0.7231 | −0.0053 | 6.0798 | 0.0010 | 0.0402 |
| −0.060 | 1.22×10¹⁹ | 29.0646 | 1.5158 | −0.0104 | 12.8641 | 0.0017 | 0.0834 |
| −0.040 | 2.52×10¹⁹ | 59.9773 | 3.0668 | −0.0184 | 26.5397 | 0.0019 | 0.1657 |
| −0.020 | 5.02×10¹⁹ | 118.1950 | 5.8053 | −0.0257 | 52.2744 | −0.0017 | 0.3046 |
| 0.000 | 9.33×10¹⁹ | 216.3940 | 9.8282 | −0.0182 | 95.6080 | −0.0183 | 0.4981 |

Between those rows, the 1.0×10¹⁷ holes per cm³ of a net doping of 10¹⁷ have this σ/τ, in the same unit:

```
    0.2395     0.0127    -0.0001
    0.0127     0.1060     0.0000
   -0.0001     0.0000     0.0007
```

Dividing by ne²/mₑ = 0.2818, also in that unit, gives 1/m in 1/mₑ:

```
    0.850     0.045     0.000
    0.045     0.376     0.000
    0.000     0.000     0.003
```

Its principal masses are 1.2 along [1 0 0], 2.7 along [−1 2 0] and over 30 along [0 −1 2]. The conductivity mass of grains side by side is their harmonic mean, 2.44 mₑ. The Fermi level lies 0.185 eV from the edge, inside the gap, where one parabolic band of free electrons would hold 1.94×10¹⁶ per cm³. The density-of-states mass is therefore (1.00×10¹⁷/1.94×10¹⁶)^(2/3) = 2.98 mₑ.

With four different tenths of the k-points left out of the fit, though never the two at the edges, the conductivity mass is 2.432, 2.433, 2.438 and 2.442. Its largest change, 0.0091 mₑ, is taken as the error from the sampling.

For electrons at 300 K, BoltzTraP2 returned these densities and conductivities, with σ/τ in 10¹⁶ S/(m s):

| Fermi level into the band (eV) | Electrons per cm³ | xx | xy | xz | yy | yz | zz |
| --- | --- | --- | --- | --- | --- | --- | --- |
| −0.200 | 1.29×10¹⁶ | 0.0633 | 0.0031 | −0.0007 | 0.0689 | −0.0017 | 0.0052 |
| −0.180 | 2.79×10¹⁶ | 0.1372 | 0.0067 | −0.0016 | 0.1492 | −0.0037 | 0.0112 |
| −0.160 | 6.04×10¹⁶ | 0.2973 | 0.0145 | −0.0034 | 0.3234 | −0.0080 | 0.0242 |
| −0.140 | 1.31×10¹⁷ | 0.6438 | 0.0315 | −0.0073 | 0.7003 | −0.0173 | 0.0524 |
| −0.120 | 2.83×10¹⁷ | 1.3928 | 0.0681 | −0.0158 | 1.5151 | −0.0374 | 0.1132 |
| −0.100 | 6.11×10¹⁷ | 3.0069 | 0.1470 | −0.0340 | 3.2708 | −0.0804 | 0.2441 |
| −0.080 | 1.31×10¹⁸ | 6.4614 | 0.3156 | −0.0725 | 7.0278 | −0.1716 | 0.5233 |
| −0.060 | 2.79×10¹⁸ | 13.7507 | 0.6706 | −0.1520 | 14.9530 | −0.3603 | 1.1075 |
| −0.040 | 5.83×10¹⁸ | 28.7006 | 1.3951 | −0.3078 | 31.1974 | −0.7314 | 2.2860 |
| −0.020 | 1.17×10¹⁹ | 57.7786 | 2.7915 | −0.5843 | 62.7582 | −1.3955 | 4.5076 |
| 0.000 | 2.22×10¹⁹ | 109.6070 | 5.2438 | −0.9995 | 118.9120 | −2.4094 | 8.2631 |
| +0.020 | 3.88×10¹⁹ | 191.4830 | 9.0428 | −1.4878 | 207.4190 | −3.6447 | 13.7762 |
| +0.040 | 6.19×10¹⁹ | 304.3710 | 14.1899 | −1.9107 | 329.2270 | −4.8034 | 20.8412 |
| +0.060 | 9.03×10¹⁹ | 441.7650 | 20.4239 | −2.1682 | 477.4660 | −5.6589 | 29.1228 |

Between those rows, the 1.0×10¹⁷ electrons per cm³ of a net doping of 10¹⁷ have this σ/τ, in the same unit:

```
    0.4921     0.0241    -0.0056
    0.0241     0.5353    -0.0132
   -0.0056    -0.0132     0.0400
```

Dividing by ne²/mₑ = 0.2818, also in that unit, gives 1/m in 1/mₑ:

```
    1.746     0.085    -0.020
    0.085     1.900    -0.047
   -0.020    -0.047     0.142
```

Its principal masses are 0.52 along [0 1 0], 0.59 along [2 −1 0] and 7.1 along (0.01, 0.03, 1.00). The conductivity mass of grains side by side is their harmonic mean, 0.792 mₑ. The Fermi level lies 0.147 eV from the edge, inside the gap, where one parabolic band of free electrons would hold 8.52×10¹⁶ per cm³. The density-of-states mass is therefore (1.00×10¹⁷/8.52×10¹⁶)^(2/3) = 1.11 mₑ.

With four different tenths of the k-points left out of the fit, though never the two at the edges, the conductivity mass is 0.7919, 0.7918, 0.7923 and 0.7918. Its largest change, 2.8×10⁻⁴ mₑ, is taken as the error from the sampling. BoltzTraP2's four fits and sums, for both carriers, took 12 s on 4 CPUs (AMD EPYC).

Hotter carriers reach further from the edge, where a band is no longer a parabola and other valleys begin:

| Carriers | T (K) | Lightest | Middle | Heaviest | Conductivity mass | Density-of-states mass |
| --- | --- | --- | --- | --- | --- | --- |
| holes | 300 | 1.17 | 2.69 | over 30 | 2.44 | 2.98 |
| holes | 600 | 1.52 | 3.62 | over 30 | 3.20 | 2.61 |
| holes | 900 | 2.01 | 4.95 | over 30 | 4.29 | 2.41 |
| electrons | 300 | 0.516 | 0.585 | 7.11 | 0.792 | 1.11 |
| electrons | 600 | 0.534 | 0.606 | 7.98 | 0.823 | 1.03 |
| electrons | 900 | 0.565 | 0.647 | 7.55 | 0.870 | 0.980 |

### The undoped crystal

A band holds carriers as N = 2(m kT/2πħ²)^(3/2) levels at its edge would, with m the density-of-states mass above. Heat then excites nᵢ = √(N_c N_v) exp(−E_g/2kT) of each kind. The gap is 2.288 + 1.903 = 4.191 eV, with the correction from the dielectric-dependent hybrid of r²SCAN, and is kept at its value for atoms at rest. Hybrids differ in how much exact exchange they mix in, and so in the gap. In the calculation of this polymorph's optics, HSE06 widens it by 2.934 − 2.314 = 0.620 eV. That would multiply nᵢ at 300 K by exp((1.903 − 0.620) eV/2kT), which is about 6.0×10¹⁰, and shows how uncertain nᵢ is.

| T (K) | N_c (per cm³) | N_v (per cm³) | E_g/2kT | nᵢ (per cm³) | Fermi level above the valence top (eV) |
| --- | --- | --- | --- | --- | --- |
| 300 | 2.95×10¹⁹ | 1.29×10²⁰ | 81.06 | 3.85×10⁻¹⁶ | 2.115 |
| 600 | 7.38×10¹⁹ | 2.99×10²⁰ | 40.53 | 371 | 2.132 |
| 900 | 1.27×10²⁰ | 4.88×10²⁰ | 27.02 | 4.57×10⁸ | 2.148 |

### The Hall effect

With one kind of carrier alone, a Hall measurement gives n/r in place of the carriers' density n. With one time between collisions, the factor r is 1 for a single parabolic band, and departs from it where bands are warped or where light and heavy carriers conduct together. The sums were taken on a mesh of 63×63×45. For each carrier, S is the sum of v²(−∂f/∂E) along an axis, in 1/mₑ, and A is that of the slopes times the band's curvature in the plane of two axes, in 1/mₑ². For a field along axis 3, r₃ = A₁₂/(S₁S₂), and likewise for the others. None is given where the carriers would have to move along an axis with a mass over 3, since they would hop. A time that changes with energy would raise r. The fit and these sums took 3 s on 16 CPUs (AMD EPYC).

For holes, axes 1, 2 and 3 lie along [−1 0 0], [−1 2 0] and [0 −1 2].

| T (K) | Per cm³ | S₁ | S₂ | S₃ | A₂₃ | A₁₃ | A₁₂ | r₃ |
| --- | --- | --- | --- | --- | --- | --- | --- | --- |
| 300 | 10¹⁷ | 0.8543 | 0.3720 | 0.002527 | 9.785×10⁻⁴ | 0.002136 | 0.3218 | 1.01 |
| 300 | 10¹⁹ | 0.8513 | 0.3709 | 0.002446 | 9.451×10⁻⁴ | 0.002054 | 0.3197 | 1.01 |
| 300 | 10²⁰ | 0.8237 | 0.3597 | 0.001858 | 7.079×10⁻⁴ | 0.001454 | 0.3004 | 1.01 |
| 600 | 10¹⁷ | 0.6583 | 0.2774 | 0.001223 | 4.522×10⁻⁴ | 7.988×10⁻⁴ | 0.2075 | 1.14 |
| 600 | 10¹⁹ | 0.6555 | 0.2760 | 0.001205 | 4.447×10⁻⁴ | 7.800×10⁻⁴ | 0.2058 | 1.14 |
| 600 | 10²⁰ | 0.6295 | 0.2634 | 0.001055 | 3.844×10⁻⁴ | 6.265×10⁻⁴ | 0.1909 | 1.16 |
| 900 | 10¹⁷ | 0.4942 | 0.2050 | 8.568×10⁻⁴ | 2.920×10⁻⁴ | 3.944×10⁻⁴ | 0.1363 | 1.36 |
| 900 | 10¹⁹ | 0.4919 | 0.2039 | 8.499×10⁻⁴ | 2.891×10⁻⁴ | 3.870×10⁻⁴ | 0.1352 | 1.36 |
| 900 | 10²⁰ | 0.4708 | 0.1943 | 7.918×10⁻⁴ | 2.645×10⁻⁴ | 3.249×10⁻⁴ | 0.1255 | 1.39 |

For electrons, axes 1, 2 and 3 lie along [0 −1 0], [−2 1 0] and (0.01, 0.03, 1.00).

| T (K) | Per cm³ | S₁ | S₂ | S₃ | A₂₃ | A₁₃ | A₁₂ | r₃ |
| --- | --- | --- | --- | --- | --- | --- | --- | --- |
| 300 | 10¹⁷ | 1.939 | 1.708 | 0.1406 | 0.1691 | 0.2184 | 3.350 | 1.01 |
| 300 | 10¹⁹ | 1.939 | 1.710 | 0.1360 | 0.1576 | 0.2068 | 3.356 | 1.01 |
| 300 | 10²⁰ | 1.908 | 1.696 | 0.1135 | 0.08534 | 0.1391 | 3.286 | 1.02 |
| 600 | 10¹⁷ | 1.871 | 1.650 | 0.1257 | 0.09523 | 0.1549 | 3.145 | 1.02 |
| 600 | 10¹⁹ | 1.868 | 1.647 | 0.1249 | 0.09136 | 0.1516 | 3.134 | 1.02 |
| 600 | 10²⁰ | 1.827 | 1.607 | 0.1230 | 0.06431 | 0.1309 | 3.000 | 1.02 |
| 900 | 10¹⁷ | 1.770 | 1.546 | 0.1330 | 0.07142 | 0.1424 | 2.831 | 1.03 |
| 900 | 10¹⁹ | 1.765 | 1.541 | 0.1332 | 0.06988 | 0.1414 | 2.817 | 1.04 |
| 900 | 10²⁰ | 1.722 | 1.497 | 0.1365 | 0.05923 | 0.1360 | 2.681 | 1.04 |

### Limits

A mass's error bar is its largest change when a tenth of the k-points is left out of the fit. That covers the sampling alone, and not the functional or the model. Along [0 −1 2] the holes' mass is over 3, so their motion that way would be by hopping, and band transport's values along it aren't to be believed. Along (0.01, 0.03, 1.00) the electrons' mass is over 3, so their motion that way would be by hopping, and band transport's values along it aren't to be believed. Spin–orbit coupling is left out of F1-2, though heavy elements make up much of a band edge in the run that relaxed the cell, so that side's mass is uncertain. No Boltzmann mobility is given. It would need the static permittivity and the elastic constants of this cell from DFT. Whether the crystal can be doped is a question for its defects.

## Thermoelectric transport in K4TlSb6AuO18 (F1-2)

The bands are VASP's, in r²SCAN, with a Hubbard U where the polymorph has one.

The values are those of state F1-2, which stands for the polymorph. The bands, and any rates of scattering, are those of the calculation of the carriers.

### From the bands alone

The Seebeck coefficient S is the mean entropy that a carrier takes with it, over its charge. It depends on how the time between collisions changes with energy, and not on its size, so with few carriers, all of one kind, the bands nearly settle it. Rigid bands are filled to each doping. Two simple models show how much it hangs on the scattering: one time for all carriers, and a rate in proportion to the density of states, as sound waves give. σ/τ is the conductivity for each second of that one time. A mean S is tr(σS)/tr σ, in which each direction counts by its conductivity, so off-diagonal terms can put it outside the three entries shown. The second model's rate can turn the sign of S, which is that model's doing and no prediction. Where heat excites about as many carriers as the doping gives, electrons and holes cancel in S, which then hangs on the gap and on the ratio of their times.

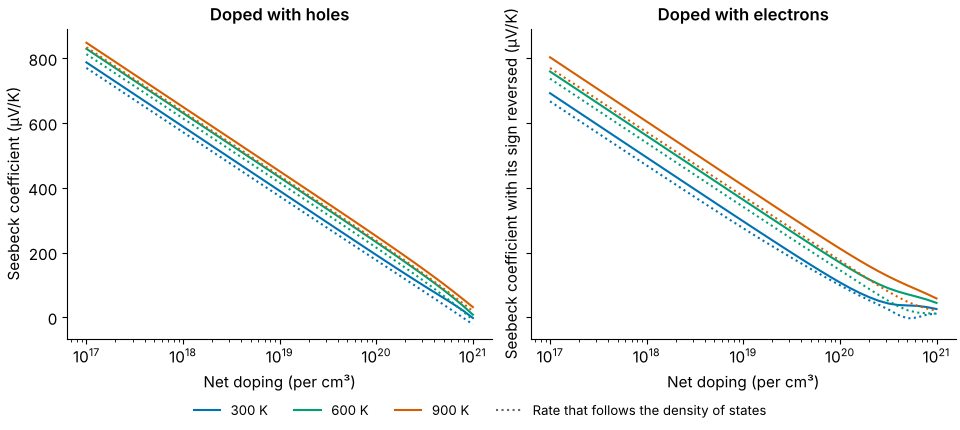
The Seebeck coefficient of K4TlSb6AuO18 (F1-2) from its bands alone, for grains side by side. Solid lines give every carrier the same time between collisions, and dotted ones a rate of scattering in proportion to the density of states.

With holes, BoltzTraP2's sums give the following, with S in μV/K:

| T (K) | Net doping per cm³ | Fermi level into the band (eV) | S xx | S yy | S zz | Mean S | Mean S in the second model | σ/τ (S/(m s)) |
| --- | --- | --- | --- | --- | --- | --- | --- | --- |
| 300 | 10¹⁷ | −0.185 | +789 | +786 | +719 | +787 | +770 | 1.15×10¹⁵ |
| 300 | 3×10¹⁷ | −0.157 | +694 | +691 | +624 | +693 | +676 | 3.46×10¹⁵ |
| 300 | 10¹⁸ | −0.126 | +591 | +588 | +520 | +589 | +572 | 1.15×10¹⁶ |
| 300 | 3×10¹⁸ | −0.097 | +496 | +493 | +426 | +494 | +477 | 3.46×10¹⁶ |
| 300 | 10¹⁹ | −0.065 | +392 | +389 | +322 | +391 | +374 | 1.15×10¹⁷ |
| 300 | 3×10¹⁹ | −0.035 | +298 | +294 | +228 | +296 | +279 | 3.43×10¹⁷ |
| 300 | 10²⁰ | +0.002 | +194 | +190 | +127 | +193 | +177 | 1.11×10¹⁸ |
| 300 | 3×10²⁰ | +0.050 | +103 | +95 | +47 | +101 | +83 | 3.06×10¹⁸ |
| 300 | 10²¹ | +0.147 | +5 | −26 | +17 | −2 | −22 | 6.03×10¹⁸ |
| 600 | 10¹⁷ | −0.414 | +832 | +823 | +793 | +829 | +813 | 8.80×10¹⁴ |
| 600 | 3×10¹⁷ | −0.357 | +738 | +729 | +698 | +735 | +718 | 2.64×10¹⁵ |
| 600 | 10¹⁸ | −0.295 | +634 | +625 | +594 | +631 | +614 | 8.80×10¹⁵ |
| 600 | 3×10¹⁸ | −0.238 | +539 | +530 | +500 | +536 | +520 | 2.64×10¹⁶ |
| 600 | 10¹⁹ | −0.175 | +435 | +426 | +396 | +432 | +416 | 8.76×10¹⁶ |
| 600 | 3×10¹⁹ | −0.117 | +340 | +331 | +302 | +337 | +321 | 2.60×10¹⁷ |
| 600 | 10²⁰ | −0.049 | +235 | +225 | +201 | +232 | +215 | 8.40×10¹⁷ |
| 600 | 3×10²⁰ | +0.023 | +136 | +125 | +117 | +133 | +116 | 2.26×10¹⁸ |
| 600 | 10²¹ | +0.140 | +9 | +3 | +76 | +8 | −8 | 4.45×10¹⁸ |
| 900 | 10¹⁷ | −0.659 | +849 | +846 | +863 | +848 | +834 | 6.58×10¹⁴ |
| 900 | 3×10¹⁷ | −0.573 | +754 | +752 | +769 | +754 | +740 | 1.97×10¹⁵ |
| 900 | 10¹⁸ | −0.480 | +651 | +648 | +665 | +650 | +636 | 6.57×10¹⁵ |
| 900 | 3×10¹⁸ | −0.395 | +556 | +553 | +570 | +555 | +541 | 1.97×10¹⁶ |
| 900 | 10¹⁹ | −0.301 | +452 | +449 | +467 | +451 | +437 | 6.54×10¹⁶ |
| 900 | 3×10¹⁹ | −0.214 | +357 | +354 | +374 | +356 | +342 | 1.94×10¹⁷ |
| 900 | 10²⁰ | −0.116 | +251 | +249 | +275 | +251 | +237 | 6.25×10¹⁷ |
| 900 | 3×10²⁰ | −0.017 | +151 | +151 | +196 | +151 | +137 | 1.68×10¹⁸ |
| 900 | 10²¹ | +0.130 | +24 | +45 | +157 | +32 | +19 | 3.51×10¹⁸ |

With four different tenths of the k-points left out of the fit, the mean S at 300 K and 10¹⁹ holes per cm³ is +390.2, +390.1, +390.7 and +390.6.

With electrons, BoltzTraP2's sums give the following, with S in μV/K:

| T (K) | Net doping per cm³ | Fermi level into the band (eV) | S xx | S yy | S zz | Mean S | Mean S in the second model | σ/τ (S/(m s)) |
| --- | --- | --- | --- | --- | --- | --- | --- | --- |
| 300 | 10¹⁷ | −0.147 | −694 | −693 | −667 | −692 | −667 | 3.56×10¹⁵ |
| 300 | 3×10¹⁷ | −0.118 | −599 | −599 | −573 | −598 | −573 | 1.07×10¹⁶ |
| 300 | 10¹⁸ | −0.087 | −496 | −495 | −469 | −494 | −469 | 3.56×10¹⁶ |
| 300 | 3×10¹⁸ | −0.058 | −401 | −401 | −375 | −400 | −376 | 1.07×10¹⁷ |
| 300 | 10¹⁹ | −0.025 | −298 | −298 | −273 | −297 | −275 | 3.56×10¹⁷ |
| 300 | 3×10¹⁹ | +0.010 | −205 | −205 | −185 | −204 | −188 | 1.06×10¹⁸ |
| 300 | 10²⁰ | +0.066 | −108 | −108 | −106 | −108 | −99 | 3.49×10¹⁸ |
| 300 | 3×10²⁰ | +0.175 | −43 | −44 | −69 | −44 | −28 | 9.70×10¹⁸ |
| 300 | 10²¹ | +0.385 | −26 | −24 | −33 | −26 | −11 | 2.67×10¹⁹ |
| 600 | 10¹⁷ | −0.341 | −759 | −759 | −770 | −759 | −737 | 3.43×10¹⁵ |
| 600 | 3×10¹⁷ | −0.285 | −664 | −665 | −675 | −665 | −643 | 1.03×10¹⁶ |
| 600 | 10¹⁸ | −0.222 | −560 | −561 | −571 | −561 | −539 | 3.42×10¹⁶ |
| 600 | 3×10¹⁸ | −0.165 | −466 | −466 | −477 | −466 | −444 | 1.03×10¹⁷ |
| 600 | 10¹⁹ | −0.101 | −362 | −363 | −375 | −363 | −341 | 3.42×10¹⁷ |
| 600 | 3×10¹⁹ | −0.038 | −268 | −269 | −285 | −269 | −247 | 1.02×10¹⁸ |
| 600 | 10²⁰ | +0.045 | −168 | −168 | −196 | −169 | −146 | 3.34×10¹⁸ |
| 600 | 3×10²⁰ | +0.163 | −91 | −91 | −136 | −93 | −55 | 9.39×10¹⁸ |
| 600 | 10²¹ | +0.377 | −44 | −42 | −58 | −45 | −11 | 2.55×10¹⁹ |
| 900 | 10¹⁷ | −0.554 | −802 | −802 | −838 | −803 | −770 | 3.24×10¹⁵ |
| 900 | 3×10¹⁷ | −0.469 | −707 | −707 | −743 | −709 | −676 | 9.72×10¹⁵ |
| 900 | 10¹⁸ | −0.375 | −603 | −604 | −639 | −605 | −572 | 3.24×10¹⁶ |
| 900 | 3×10¹⁸ | −0.289 | −509 | −509 | −545 | −510 | −477 | 9.71×10¹⁶ |
| 900 | 10¹⁹ | −0.194 | −405 | −405 | −442 | −407 | −374 | 3.23×10¹⁷ |
| 900 | 3×10¹⁹ | −0.104 | −311 | −312 | −350 | −313 | −279 | 9.64×10¹⁷ |
| 900 | 10²⁰ | +0.007 | −211 | −211 | −253 | −212 | −176 | 3.15×10¹⁸ |
| 900 | 3×10²⁰ | +0.141 | −128 | −128 | −173 | −130 | −84 | 8.89×10¹⁸ |
| 900 | 10²¹ | +0.363 | −58 | −56 | −73 | −58 | −21 | 2.38×10¹⁹ |

With four different tenths of the k-points left out of the fit, the mean S at 300 K and 10¹⁹ electrons per cm³ is −296.6, −296.4, −296.6 and −296.5.

### Limits

The error bar on a Seebeck coefficient from the bands alone is its largest change when a tenth of the k-points is left out of the fit. That covers the sampling alone, and not the functional or the model. Along [0 −1 2] the holes' mass is over 3, so their motion that way would be by hopping, and band transport's values along it aren't to be believed. Along (0.01, 0.03, 1.00) the electrons' mass is over 3, so their motion that way would be by hopping, and band transport's values along it aren't to be believed. Spin–orbit coupling is left out of F1-2, though heavy elements make up much of a band edge in the run that relaxed the cell, so that side's mass is uncertain. No power factor is given. It would need the static permittivity and the elastic constants of this cell from DFT. The bands are taken as rigid, and as they are at 0 K. Whether the crystal can be doped so far, or survives these temperatures, isn't decided here.
